# Simulated properties of PtPb3Cl10, polymorph S5

The nominal charges in PtPb3Cl10 are Pt +4, Pb +2 and Cl -1. A structure search gave the polymorphs and their orderings their names. “The learned potential” is the interatomic potential of that search. Our DFT code, like VASP, is a plane-wave DFT code. These logs supplement a report on the compound, whose other calculations supply the inputs that aren't derived here.

S5, an ordered state, as relaxed in r²SCAN+rVV10 with no U, in fractional coordinates:
P-1; a 7.665, b 8.526, c 11.651, α 87.6, β 85.7, γ 80.8
Pt 1h 0.500 0.500 0.500
Pt 1c 0.000 0.500 0.000
Pb 2i 0.570 0.805 0.120
Pb 2i 0.211 0.756 0.750
Pb 2i 0.080 0.800 0.378
Cl 2i 0.747 0.922 0.313
Cl 2i 0.426 0.775 0.518
Cl 2i 0.068 0.228 0.046
Cl 2i 0.787 0.125 0.840
Cl 2i 0.085 0.128 0.388
Cl 2i 0.469 0.863 0.892
Cl 2i 0.702 0.475 0.009
Cl 2i 0.799 0.518 0.463
Cl 2i 0.965 0.545 0.197
Cl 2i 0.540 0.479 0.697
Pt has 6 Cl at 2.32–2.34 Å; Pb has 6 or 8 Cl at 2.71–3.41 Å (uncounted ones from 3.32).
By those neighbours, no two Pt share an anion; the Pb polyhedra share corners and edges with one another and form a three-dimensional network. All the bonds between cations and anions together form a three-dimensional network.

A calculation below may use another cell or other axes, or relax the structure again.

## Magnetism of PtPb3Cl10, polymorph S5

These runs look for the magnetic ground state. They fix a Hubbard U, try several fillings of the open shells, and go on to compare spin orders where there are any to compare.

Starting structure, polymorph S5, as r²SCAN+rVV10 relaxed it
atoms  volume (Å³ an atom)
28     26.752

Our DFT code, linear response in r²SCAN+U, polymorph S5, in a first state, with U in = Pt 4.0 eV, cell repeated 1×1×1
Crystal: 28 atoms, lattice volume = 749.066 Å³
Pt (atom 20 and its equivalents): n₀ = 8.3831, χ₀ = -0.2396 eV⁻¹, χ = -0.1250 eV⁻¹, U = 3.824 eV
Pt (atom 21 and its equivalents): n₀ = 8.3915, χ₀ = -0.2404 eV⁻¹, χ = -0.1248 eV⁻¹, U = 3.855 eV

U by element, polymorph S5. The U used comes from the state before the last search, as the mean over that element's sites, and the last column is how far it moves when recalculated in that search's lowest state
element  U used (eV)  from             change (eV)
Pt       3.84         linear response  no usable value

Occupation-matrix control in r²SCAN+U, polymorph S5, Pt with 6 electrons: 9 of 9 starts converged, and the lowest 9 end within 1 meV an ion of each other
above lowest (eV an ion)  gap (eV)  moments (μB)
0.0000                    1.65      Pt +0.00,+0.00

Our DFT code, U-ramping in r²SCAN+U, polymorph S5 (some columns)
ramp step   1: up U = 0.0000 eV  F+E_penalty+E_count = -118300.20413568 eV  (n_scf = 17, accepted)
ramp step   2: up U = 0.2500 eV  F+E_penalty+E_count = -118299.95055267 eV  (n_scf = 8, accepted)
ramp step   3: up U = 0.5000 eV  F+E_penalty+E_count = -118299.69727877 eV  (n_scf = 8, accepted)
ramp step   4: up U = 1.0000 eV  F+E_penalty+E_count = -118299.19164977 eV  (n_scf = 9, accepted)
ramp step   5: up U = 1.5000 eV  F+E_penalty+E_count = -118298.68723476 eV  (n_scf = 9, accepted)
ramp step   6: up U = 2.2500 eV  F+E_penalty+E_count = -118297.93286965 eV  (n_scf = 9, accepted)
ramp step   7: up U = 3.0000 eV  F+E_penalty+E_count = -118297.18120407 eV  (n_scf = 9, accepted)
ramp step   8: up U = 3.7500 eV  F+E_penalty+E_count = -118296.43224665 eV  (n_scf = 9, accepted)
ramp step   9: up U = 3.8400 eV  F+E_penalty+E_count = -118296.34255491 eV  (n_scf = 7, accepted)

The routes to the ground state at that U, polymorph S5. Each is named for its start, which the run is free to leave. The fillings tried have the nominal charge's count of electrons, or one within an electron of it. Where none of them beat the state that the search began with, an element's lowest filling is that state's
route                          E (eV)         gap (eV)  moments (μB)
lowest of all                  -118296.34255  1.647     Pt -0.00,+0.00
each element's lowest filling  -118296.34255  1.647     Pt +0.00,+0.00
Our code's search              -118296.34255  1.647     Pt +0.00,+0.00
U-ramping                      -118296.34255  1.647     Pt -0.00,+0.00

### Limits

An order is the lowest only among the collinear ones that were tried, and on the one state of the open shells that they started from. Any temperature is for classical spins with fitted couplings. For an open f shell that isn't half filled, those leave out the shell's large anisotropy, and the temperature is no prediction.

## Charges and bonding of PtPb3Cl10 in polymorph S5

It is one ordered structure, in space group P-1.

Bader's analysis divides space at the surfaces across which the electron density has no gradient, so that each nucleus has a basin. The basins were found in the density of all electrons, rebuilt from the projector-augmented waves, with the weights of Yu and Trinkle in critic2. The smooth valence density was then added up in them, since a grid can't resolve the cusps at the nuclei.

The cell has 28 atoms, and these vectors in Å, which fix the axes x, y and z and all fractional coordinates: a₁ = (7.6648, -0.0012, -0.0030); a₂ = (1.3674, 8.4158, 0.0013); a₃ = (0.8833, 0.3590, 11.6120). The density is that of r²SCAN+rVV10 in VASP at 600 eV, on a 3×3×2 mesh of k-points, and is tabulated on a grid of 120×128×180 points.

```
       N       E                     dE             d eps       ncg     rms          rms(c)
DAV:   1    -0.582709884911E+03   -0.58271E+03   -0.51773E+00  3840   0.127E+01    0.725E+00
DAV:   2    -0.582710648980E+03   -0.76407E-03   -0.42625E-01  5655   0.353E+00    0.233E+00
DAV:   3    -0.582717025156E+03   -0.63762E-02   -0.45801E-02  4860   0.105E+00    0.139E+00
DAV:   4    -0.582718337643E+03   -0.13125E-02   -0.67829E-03  4530   0.377E-01    0.511E-01
DAV:   5    -0.582718657923E+03   -0.32028E-03   -0.13285E-03  5205   0.162E-01    0.219E-01
DAV:   6    -0.582718671267E+03   -0.13344E-04   -0.24998E-04  4935   0.770E-02    0.131E-01
DAV:   7    -0.582718680355E+03   -0.90879E-05   -0.41211E-05  3780   0.200E-02    0.700E-02
DAV:   8    -0.582718682519E+03   -0.21640E-05   -0.31456E-06  2100   0.145E-02
   1 F= -.58271868E+03 E0= -.58271868E+03  d E =-.341278E-54
```

This is critic2's table, with the atoms in order of atomic number. Volumes are in bohr³, each of 0.14818 Å³. The last column has the valence electrons in each basin, and the columns cp, ncp and mult, which label the sites, aren't used. Nor are Pop and Lap, the sums of the whole density and its Laplacian, which the cusps spoil.

```
* Integrated atomic properties
# Integrable properties 1 to 4
# Id   cp   ncp   Name  Z   mult     Volume            Pop             Lap          electrons
  1    1    1      Cl   17  --   2.02524717E+02  1.74599731E+01  7.41695895E-01  7.64460001E+00
  2    2    2      Cl   17  --   1.94964688E+02  1.79244726E+01 -4.24072900E+02  7.40595778E+00
  3    3    3      Cl   17  --   1.89390340E+02  1.73489758E+01  3.64347832E+02  7.40872124E+00
  4    4    4      Cl   17  --   2.02230824E+02  1.76507173E+01 -1.09404401E-02  7.62529353E+00
  5    5    5      Cl   17  --   2.21922978E+02  1.74915158E+01 -1.20536636E+00  7.64268034E+00
  6    6    6      Cl   17  --   2.07941311E+02  1.71276461E+01  2.93560527E+00  7.64181685E+00
  7    7    1      Cl   17  --   2.02524717E+02  1.74599731E+01  7.41695893E-01  7.64460001E+00
  8    8    4      Cl   17  --   2.02230824E+02  1.76507173E+01 -1.09404335E-02  7.62529353E+00
  9    9    7      Cl   17  --   1.73656934E+02  1.72637208E+01  1.12778938E+03  7.42622076E+00
  10   10   8      Cl   17  --   1.78850257E+02  1.73523161E+01  5.59401825E+02  7.42786182E+00
  11   11   2      Cl   17  --   1.94964688E+02  1.79244726E+01 -4.24072901E+02  7.40595778E+00
  12   12   8      Cl   17  --   1.78850257E+02  1.73523161E+01  5.59401825E+02  7.42786182E+00
  13   13   7      Cl   17  --   1.73656934E+02  1.72637208E+01  1.12778938E+03  7.42622076E+00
  14   14   3      Cl   17  --   1.89390340E+02  1.73489758E+01  3.64347832E+02  7.40872124E+00
  15   15   9      Cl   17  --   1.84439714E+02  1.71192921E+01  3.15751544E+02  7.44088969E+00
  16   16   10     Cl   17  --   1.96465993E+02  1.71140132E+01  3.49644822E+02  7.43575616E+00
  17   17   9      Cl   17  --   1.84439714E+02  1.71192921E+01  3.15751549E+02  7.44088969E+00
  18   18   10     Cl   17  --   1.96465993E+02  1.71140132E+01  3.49644823E+02  7.43575616E+00
  19   19   6      Cl   17  --   2.07941311E+02  1.71276461E+01  2.93560528E+00  7.64181685E+00
  20   20   5      Cl   17  --   2.21922978E+02  1.74915158E+01 -1.20536637E+00  7.64268034E+00
  21   21   11     Pt   78  --   9.61038085E+01  3.53252564E+03 -9.62611605E+02  1.69484631E+01
  22   22   12     Pt   78  --   9.59018766E+01  3.53253294E+03 -3.66311509E+03  1.69551749E+01
  23   23   13     Pb   82  --   1.62251913E+02  7.65300950E+01  9.04092513E+00  1.46565348E+01
  24   24   13     Pb   82  --   1.62251913E+02  7.65300950E+01  9.04092513E+00  1.46565348E+01
  25   25   14     Pb   82  --   1.59041675E+02  8.27354840E+01  2.15316370E+00  1.46266820E+01
  26   26   14     Pb   82  --   1.59041675E+02  8.27354840E+01  2.15316370E+00  1.46266820E+01
  27   27   15     Pb   82  --   1.57789550E+02  7.66427665E+01  6.34575842E+00  1.46651656E+01
  28   28   15     Pb   82  --   1.57789550E+02  7.66427665E+01  6.34575841E+00  1.46651656E+01
------------------------------------------------------------------------------------------------
  Sum                            5.05494747E+03  7.88458056E+03 -2.38311193E-08  2.71999999E+02
```

critic2 took 6.0 s, reading the grids included, with 16 threads (Intel(R) Xeon(R) Processor).

The basins hold 272.000 of the cell's 272 valence electrons, and fill 749.07 of its 749.07 Å³. An atom's charge is the valence count that the calculation gives it, less the electrons N in its basin. Its radius is that of a sphere of the basin's volume.

| Site | Atoms | Fractional position | Valence | N | Charge (e) | Volume (Å³) | Radius (Å) |
| --- | --- | --- | --- | --- | --- | --- | --- |
| Pt1 | 1 | 0.500 0.500 0.500 | 18 | 16.948 | +1.052 | 14.24 | 1.50 |
| Pt2 | 1 | 0.000 0.500 0.000 | 18 | 16.955 | +1.045 | 14.21 | 1.50 |
| Pb1 | 2 | 0.570 0.805 0.120 | 16 | 14.656 | +1.344 | 24.04 | 1.79 |
| Pb2 | 2 | 0.211 0.756 0.750 | 16 | 14.627 | +1.373 | 23.57 | 1.78 |
| Pb3 | 2 | 0.080 0.800 0.378 | 16 | 14.665 | +1.335 | 23.38 | 1.77 |
| Cl1 | 2 | 0.747 0.922 0.313 | 7 | 7.645 | -0.645 | 30.01 | 1.93 |
| Cl2 | 2 | 0.426 0.775 0.518 | 7 | 7.406 | -0.406 | 28.89 | 1.90 |
| Cl3 | 2 | 0.068 0.228 0.046 | 7 | 7.409 | -0.409 | 28.06 | 1.89 |
| Cl4 | 2 | 0.787 0.125 0.840 | 7 | 7.625 | -0.625 | 29.97 | 1.93 |
| Cl5 | 2 | 0.085 0.128 0.388 | 7 | 7.643 | -0.643 | 32.89 | 1.99 |
| Cl6 | 2 | 0.469 0.863 0.892 | 7 | 7.642 | -0.642 | 30.81 | 1.94 |
| Cl7 | 2 | 0.702 0.475 0.009 | 7 | 7.426 | -0.426 | 25.73 | 1.83 |
| Cl8 | 2 | 0.799 0.518 0.463 | 7 | 7.428 | -0.428 | 26.50 | 1.85 |
| Cl9 | 2 | 0.965 0.545 0.197 | 7 | 7.441 | -0.441 | 27.33 | 1.87 |
| Cl10 | 2 | 0.540 0.479 0.697 | 7 | 7.436 | -0.436 | 29.11 | 1.91 |

For an error bar the charges were found again in r²SCAN with lighter settings: 500 eV, a 2×2×1 mesh, a grid of 96×108×144 points and no rVV10.

```
* Integrated atomic properties
# Integrable properties 1 to 4
# Id   cp   ncp   Name  Z   mult     Volume            Pop             Lap          electrons
  1    1    1      Cl   17  --   2.02650780E+02  1.72301413E+01  4.74336455E-01  7.64669253E+00
  2    2    2      Cl   17  --   1.95113390E+02  1.68168466E+01  1.02111972E+02  7.40845895E+00
  3    3    3      Cl   17  --   1.89479647E+02  1.65953751E+01 -9.13178069E+02  7.41136181E+00
  4    4    4      Cl   17  --   2.02119726E+02  1.70119744E+01 -4.40885645E-01  7.62531815E+00
  5    5    5      Cl   17  --   2.22086505E+02  1.88067419E+01 -8.40244687E-01  7.64457774E+00
  6    6    6      Cl   17  --   2.08139281E+02  1.75685340E+01 -3.79409450E+00  7.64414988E+00
  7    7    1      Cl   17  --   2.02650780E+02  1.72301413E+01  4.74336680E-01  7.64669253E+00
  8    8    4      Cl   17  --   2.02119726E+02  1.70119744E+01 -4.40885796E-01  7.62531815E+00
  9    9    7      Cl   17  --   1.73728233E+02  1.67520594E+01  1.65346804E+03  7.43202401E+00
  10   10   8      Cl   17  --   1.78812369E+02  1.70424641E+01 -1.36399321E+02  7.43047481E+00
  11   11   2      Cl   17  --   1.95113390E+02  1.68168466E+01  1.02111972E+02  7.40845895E+00
  12   12   8      Cl   17  --   1.78812369E+02  1.70424641E+01 -1.36399327E+02  7.43047481E+00
  13   13   7      Cl   17  --   1.73728233E+02  1.67520594E+01  1.65346804E+03  7.43202401E+00
  14   14   3      Cl   17  --   1.89479647E+02  1.65953751E+01 -9.13178069E+02  7.41136181E+00
  15   15   9      Cl   17  --   1.84421406E+02  1.69359012E+01  1.00837883E+03  7.44231578E+00
  16   16   10     Cl   17  --   1.96181983E+02  1.68854573E+01  1.16083463E+03  7.43530088E+00
  17   17   9      Cl   17  --   1.84421406E+02  1.69359012E+01  1.00837883E+03  7.44231578E+00
  18   18   10     Cl   17  --   1.96181983E+02  1.68854573E+01  1.16083463E+03  7.43530088E+00
  19   19   6      Cl   17  --   2.08139281E+02  1.75685340E+01 -3.79409432E+00  7.64414988E+00
  20   20   5      Cl   17  --   2.22086505E+02  1.88067419E+01 -8.40244599E-01  7.64457774E+00
  21   21   11     Pt   78  --   9.60184181E+01  6.48240219E+03 -2.44377442E+03  1.69428703E+01
  22   22   12     Pt   78  --   9.58300721E+01  6.48240803E+03 -3.46184085E+03  1.69483333E+01
  23   23   13     Pb   82  --   1.62189184E+02  7.83140636E+01  3.04727962E+01  1.46520766E+01
  24   24   13     Pb   82  --   1.62189184E+02  7.83140636E+01  3.04727958E+01  1.46520766E+01
  25   25   14     Pb   82  --   1.58917840E+02  7.94887548E+01 -1.95730881E+00  1.46208809E+01
  26   26   14     Pb   82  --   1.58917840E+02  7.94887548E+01 -1.95730883E+00  1.46208809E+01
  27   27   15     Pb   82  --   1.57709145E+02  7.39014990E+01  5.36769546E+01  1.46607655E+01
  28   28   15     Pb   82  --   1.57709145E+02  7.39014990E+01  5.36769546E+01  1.46607655E+01
------------------------------------------------------------------------------------------------
  Sum                            5.05494747E+03  1.37715099E+04 -8.19581203E-09  2.71999999E+02
```

critic2 took 3.7 s, reading the grids included, with 16 threads (Intel(R) Xeon(R) Processor).

Then they were found with those settings in the hybrid HSE06.

```
       N       E                     dE             d eps       ncg     rms          rms(c)
DAV:   1    -0.116666248624E+03   -0.11667E+03   -0.16749E+01  1845   0.426E+01    0.463E+00
DAV:   2    -0.116550421839E+03    0.11583E+00   -0.75394E-01  2025   0.517E+00    0.387E+00
DAV:   3    -0.116415195533E+03    0.13523E+00   -0.18597E-01  1905   0.399E+00    0.313E+00
DAV:   4    -0.116367258346E+03    0.47937E-01   -0.75420E-02  1755   0.253E+00    0.240E+00
DAV:   5    -0.116349786790E+03    0.17472E-01   -0.23690E-02  1185   0.148E+00    0.176E+00
DAV:   6    -0.116343443434E+03    0.63434E-02   -0.10931E-02  1440   0.868E-01    0.129E+00
DAV:   7    -0.116341097446E+03    0.23460E-02   -0.36475E-03  1230   0.509E-01    0.951E-01
DAV:   8    -0.116340122247E+03    0.97520E-03   -0.12285E-03   975   0.309E-01    0.705E-01
DAV:   9    -0.116339700083E+03    0.42216E-03   -0.56589E-04   780   0.212E-01    0.523E-01
DAV:  10    -0.116339503114E+03    0.19697E-03   -0.34737E-04   780   0.157E-01    0.388E-01
DAV:  11    -0.116339423104E+03    0.80009E-04   -0.30306E-04   690   0.109E-01    0.287E-01
DAV:  12    -0.116339392676E+03    0.30428E-04   -0.19417E-04   690   0.108E-01    0.214E-01
DAV:  13    -0.116339378479E+03    0.14197E-04   -0.14210E-04   690   0.101E-01    0.157E-01
DAV:  14    -0.116339375226E+03    0.32531E-05   -0.95552E-05   690   0.691E-02
   1 F= -.11633938E+03 E0= -.11633938E+03  d E =-.150643E-75
```

```
* Integrated atomic properties
# Integrable properties 1 to 4
# Id   cp   ncp   Name  Z   mult     Volume            Pop             Lap          electrons
  1    1    1      Cl   17  --   2.03651536E+02  1.72468131E+01  4.33496856E-01  7.66320359E+00
  2    2    2      Cl   17  --   1.95502758E+02  1.68242056E+01  1.61323101E+02  7.41589989E+00
  3    3    3      Cl   17  --   1.89848726E+02  1.66012669E+01 -8.83597489E+02  7.41719146E+00
  4    4    4      Cl   17  --   2.03002673E+02  1.70287045E+01 -5.91900745E-01  7.64177779E+00
  5    5    5      Cl   17  --   2.23294046E+02  1.88231323E+01 -2.23810215E+00  7.66099940E+00
  6    6    6      Cl   17  --   2.09114670E+02  1.75841010E+01 -4.64588862E+00  7.65950323E+00
  7    7    1      Cl   17  --   2.03651533E+02  1.72468133E+01  4.33513707E-01  7.66320367E+00
  8    8    4      Cl   17  --   2.03002672E+02  1.70287046E+01 -5.91897308E-01  7.64177768E+00
  9    9    7      Cl   17  --   1.73954522E+02  1.67582729E+01  1.69397710E+03  7.43808682E+00
  10   10   8      Cl   17  --   1.79066465E+02  1.70503016E+01 -8.00861490E+01  7.43826231E+00
  11   11   2      Cl   17  --   1.95502760E+02  1.68242056E+01  1.61322752E+02  7.41589993E+00
  12   12   8      Cl   17  --   1.79066468E+02  1.70503016E+01 -8.00862018E+01  7.43826230E+00
  13   13   7      Cl   17  --   1.73954527E+02  1.67582728E+01  1.69397742E+03  7.43808678E+00
  14   14   3      Cl   17  --   1.89848719E+02  1.66012668E+01 -8.83596856E+02  7.41719138E+00
  15   15   9      Cl   17  --   1.84723941E+02  1.69414048E+01  1.01488477E+03  7.44786136E+00
  16   16   10     Cl   17  --   1.96716006E+02  1.68930057E+01  1.14715524E+03  7.44295855E+00
  17   17   9      Cl   17  --   1.84723940E+02  1.69414046E+01  1.01488455E+03  7.44786135E+00
  18   18   10     Cl   17  --   1.96716006E+02  1.68930057E+01  1.14715487E+03  7.44295849E+00
  19   19   6      Cl   17  --   2.09114663E+02  1.75841012E+01 -4.64585899E+00  7.65950328E+00
  20   20   5      Cl   17  --   2.23294060E+02  1.88231321E+01 -2.23835148E+00  7.66099936E+00
  21   21   11     Pt   78  --   9.63852561E+01  6.48240258E+03 -2.62951031E+03  1.69439631E+01
  22   22   12     Pt   78  --   9.61789304E+01  6.48240746E+03 -3.61084757E+03  1.69480639E+01
  23   23   13     Pb   82  --   1.60021490E+02  7.82799975E+01  2.52535576E+01  1.46180911E+01
  24   24   13     Pb   82  --   1.60021480E+02  7.82799972E+01  2.52534516E+01  1.46180910E+01
  25   25   14     Pb   82  --   1.56609114E+02  7.94501717E+01 -1.71097601E+00  1.45825658E+01
  26   26   14     Pb   82  --   1.56609136E+02  7.94501712E+01 -1.71093566E+00  1.45825658E+01
  27   27   15     Pb   82  --   1.55685682E+02  7.38685375E+01  5.00222633E+01  1.46275846E+01
  28   28   15     Pb   82  --   1.55685689E+02  7.38685369E+01  5.00223924E+01  1.46275848E+01
------------------------------------------------------------------------------------------------
  Sum                            5.05494747E+03  1.37715099E+04 -2.08699262E-08  2.71999999E+02
```

The error bar is the root of the sum of the squares of the two changes in each element's mean. It covers the settings and the choice between these two functionals, and not the choice of how to divide space.

| Element | First run (e) | Lighter settings (e) | HSE06 (e) | ± |
| --- | --- | --- | --- | --- |
| Pt | +1.048 | +1.054 | +1.054 | 0.006 |
| Pb | +1.351 | +1.355 | +1.391 | 0.036 |
| Cl | -0.510 | -0.512 | -0.523 | 0.011 |

Hirshfeld's rule divides space otherwise. It shares the density at each point among the atoms in proportion to their free, neutral densities, and usually gives smaller charges. Here it was applied to the smooth valence density of the first run.

```
* Integrated atomic properties
# Integrable properties 1 to 4
# Id   cp   ncp   Name  Z   mult     Volume            Pop             Lap          electrons
  1    1    1      Cl   17  --   1.63956768E+02  1.70261620E+01 -9.38606207E-01  7.21093084E+00
  2    2    2      Cl   17  --   1.71433962E+02  1.76270399E+01 -3.44937153E-01  7.10863623E+00
  3    3    3      Cl   17  --   1.64986110E+02  1.70608890E+01 -3.38887673E-01  7.12073987E+00
  4    4    4      Cl   17  --   1.68032733E+02  1.72606967E+01 -8.07905620E-01  7.23502641E+00
  5    5    5      Cl   17  --   1.82878685E+02  1.70621530E+01 -9.19775988E-01  7.21358878E+00
  6    6    6      Cl   17  --   1.68798979E+02  1.66942561E+01 -9.28328262E-01  7.20855925E+00
  7    7    1      Cl   17  --   1.63956768E+02  1.70261620E+01 -9.38606207E-01  7.21093084E+00
  8    8    4      Cl   17  --   1.68032733E+02  1.72606967E+01 -8.07905620E-01  7.23502641E+00
  9    9    7      Cl   17  --   1.52489771E+02  1.69755536E+01 -3.13161984E-01  7.13818005E+00
  10   10   8      Cl   17  --   1.56286068E+02  1.70662545E+01 -3.02005430E-01  7.14199624E+00
  11   11   2      Cl   17  --   1.71433962E+02  1.76270399E+01 -3.44937153E-01  7.10863623E+00
  12   12   8      Cl   17  --   1.56286068E+02  1.70662545E+01 -3.02005430E-01  7.14199624E+00
  13   13   7      Cl   17  --   1.52489771E+02  1.69755536E+01 -3.13161984E-01  7.13818005E+00
  14   14   3      Cl   17  --   1.64986110E+02  1.70608890E+01 -3.38887673E-01  7.12073987E+00
  15   15   9      Cl   17  --   1.58789516E+02  1.68143165E+01 -3.62232359E-01  7.13611086E+00
  16   16   10     Cl   17  --   1.68871482E+02  1.68049256E+01 -3.84220535E-01  7.12691509E+00
  17   17   9      Cl   17  --   1.58789516E+02  1.68143165E+01 -3.62232359E-01  7.13611086E+00
  18   18   10     Cl   17  --   1.68871482E+02  1.68049256E+01 -3.84220536E-01  7.12691509E+00
  19   19   6      Cl   17  --   1.68798979E+02  1.66942561E+01 -9.28328262E-01  7.20855925E+00
  20   20   5      Cl   17  --   1.82878685E+02  1.70621530E+01 -9.19775988E-01  7.21358878E+00
  21   21   11     Pt   78  --   1.31143858E+02  3.53322363E+03 -8.40882321E-01  1.76487608E+01
  22   22   12     Pt   78  --   1.29469827E+02  3.53322653E+03 -8.34966740E-01  1.76511269E+01
  23   23   13     Pb   82  --   2.49469212E+02  7.74478986E+01  2.13468399E+00  1.55733772E+01
  24   24   13     Pb   82  --   2.49469212E+02  7.74478986E+01  2.13468399E+00  1.55733772E+01
  25   25   14     Pb   82  --   2.48132093E+02  8.36511632E+01  2.20264696E+00  1.55406780E+01
  26   26   14     Pb   82  --   2.48132093E+02  8.36511632E+01  2.20264696E+00  1.55406780E+01
  27   27   15     Pb   82  --   2.43041515E+02  7.75738965E+01  2.14065483E+00  1.55953169E+01
  28   28   15     Pb   82  --   2.43041515E+02  7.75738965E+01  2.14065483E+00  1.55953169E+01
------------------------------------------------------------------------------------------------
  Sum                            5.05494747E+03  7.88458056E+03  7.78418237E-08  2.71999999E+02
```

critic2 took 10.0 s, reading the grids included, with 16 threads (Intel(R) Xeon(R) Processor).

| Element | Valence | Mean N | Hirshfeld charge (e) | Bader charge (e) |
| --- | --- | --- | --- | --- |
| Pt | 18 | 17.650 | +0.350 | +1.048 |
| Pb | 16 | 15.570 | +0.430 | +1.351 |
| Cl | 7 | 7.164 | -0.164 | -0.510 |

The nominal charges are oxidation states that were assumed with the composition, and not calculated, so they need not be this structure's. Against them the mean Bader charges are Pt +1.05 for +4 (26%), Pb +1.35 for +2 (68%) and Cl -0.51 for -1 (51%).

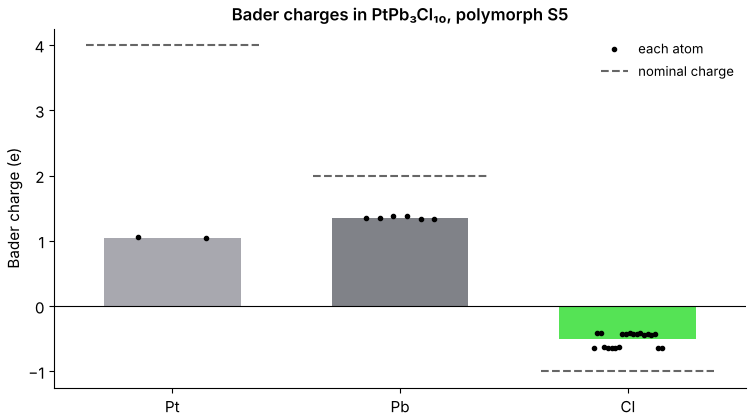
The Bader charge of each atom (dots) and each element's mean (bars), with the assumed nominal charges (dashed).

Neighbours are pairs with no third atom in the sphere that they span, and within 1.2 times either atom's nearest distance, with each distance scaled by the two covalent radii. A contact with under a fifth of the density of the densest one between the same elements is left out, as is one whose line dips twice. Along each pair's straight line the density of all electrons was interpolated, and its least value found. That lies close to the bond critical point of an unbent bond. It is low where closed shells touch, and higher where electrons are shared. Its place divides the distance into two radii.

| Pair | Distance (Å) | In the cell | Least density (e/Å³) | First radius (Å) | Second radius (Å) |
| --- | --- | --- | --- | --- | --- |
| Pt2–Cl7 | 2.323 | 2 | 0.691 | 1.14 | 1.18 |
| Pt1–Cl8 | 2.328 | 2 | 0.684 | 1.14 | 1.19 |
| Pt2–Cl9 | 2.330 | 2 | 0.679 | 1.14 | 1.19 |
| Pt1–Cl2 | 2.333 | 2 | 0.679 | 1.14 | 1.19 |
| Pt1–Cl10 | 2.337 | 2 | 0.670 | 1.15 | 1.19 |
| Pt2–Cl3 | 2.339 | 2 | 0.673 | 1.15 | 1.19 |
| Pb1–Cl4 | 2.709 | 2 | 0.320 | 1.33 | 1.38 |
| Pb3–Cl4 | 2.747 | 2 | 0.297 | 1.35 | 1.40 |
| Pb3–Cl1 | 2.751 | 2 | 0.292 | 1.35 | 1.40 |
| Pb1–Cl6 | 2.802 | 2 | 0.266 | 1.37 | 1.43 |
| Pb3–Cl5 | 2.809 | 2 | 0.263 | 1.38 | 1.43 |
| Pb1–Cl6 | 2.827 | 2 | 0.251 | 1.39 | 1.44 |
| Pb2–Cl1 | 2.873 | 2 | 0.232 | 1.41 | 1.47 |
| Pb2–Cl5 | 2.894 | 2 | 0.225 | 1.42 | 1.48 |
| Pb2–Cl6 | 2.945 | 2 | 0.198 | 1.44 | 1.50 |
| Pb3–Cl5 | 2.970 | 2 | 0.194 | 1.46 | 1.51 |
| Pb1–Cl1 | 2.996 | 2 | 0.180 | 1.50 | 1.50 |
| Pb2–Cl3 | 3.064 | 2 | 0.159 | 1.50 | 1.56 |
| Pb2–Cl2 | 3.074 | 2 | 0.157 | 1.51 | 1.57 |
| Pb2–Cl9 | 3.099 | 2 | 0.151 | 1.55 | 1.55 |
| Pb1–Cl7 | 3.132 | 2 | 0.144 | 1.57 | 1.57 |
| Pb3–Cl2 | 3.192 | 2 | 0.127 | 1.60 | 1.60 |
| Pb2–Cl10 | 3.211 | 2 | 0.120 | 1.61 | 1.61 |
| Pb1–Cl3 | 3.244 | 2 | 0.110 | 1.62 | 1.62 |
| Pb3–Cl8 | 3.269 | 2 | 0.111 | 1.63 | 1.63 |
| Pb2–Cl7 | 3.406 | 2 | 0.082 | 1.70 | 1.70 |

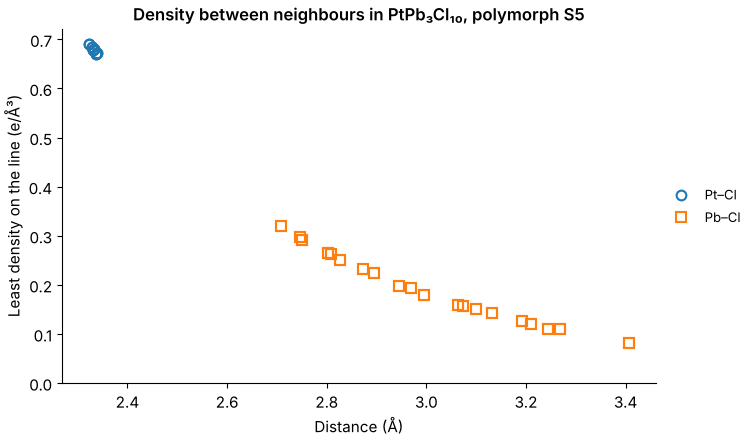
The least electron density on the straight line between each pair of neighbours, against their distance.

This is the density in e/Å³ along the densest contact of each pair of elements, against the share of the way from the first atom to the second.

| Share | Pt–Cl, 2.32 Å | Pb–Cl, 2.71 Å |
| --- | --- | --- |
| 0.15 | 42.7 | 24.9 |
| 0.20 | 14.2 | 10.8 |
| 0.25 | 6.64 | 4.5 |
| 0.30 | 3.17 | 1.93 |
| 0.35 | 1.62 | 0.916 |
| 0.40 | 0.975 | 0.511 |
| 0.45 | 0.739 | 0.354 |
| 0.50 | 0.693 | 0.32 |
| 0.55 | 0.763 | 0.371 |
| 0.60 | 0.927 | 0.505 |
| 0.65 | 1.18 | 0.74 |
| 0.70 | 1.51 | 1.1 |
| 0.75 | 1.86 | 1.57 |
| 0.80 | 2.51 | 2.04 |
| 0.85 | 7.47 | 3.79 |

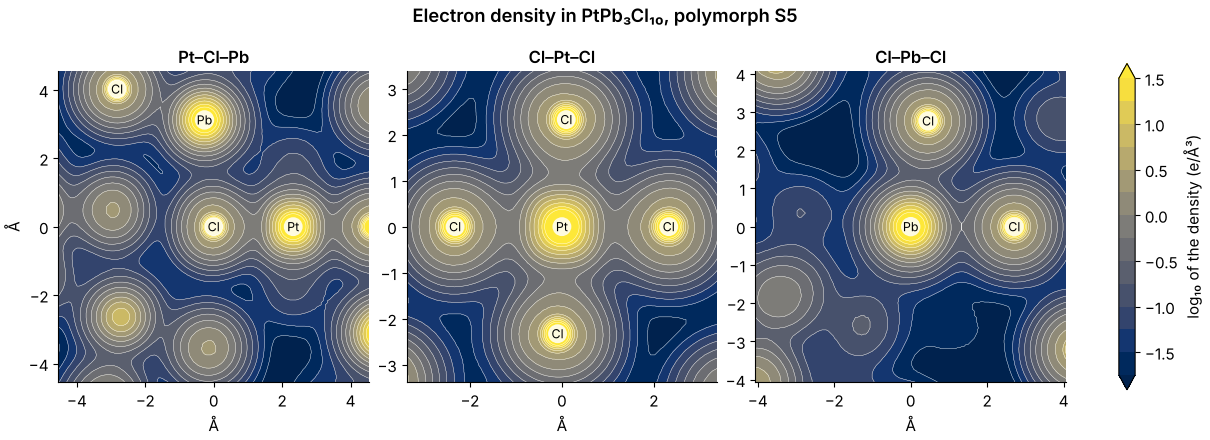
The density of all electrons in planes through Pt–Cl–Pb, Cl–Pt–Cl and Cl–Pb–Cl, with contours a quarter of a decade apart. Atoms within 0.35 Å of a plane are labelled.

The electron localisation function, ELF, is near 1 where electrons pair, 0.5 in a uniform gas, and near 0 between closed shells. It was found from the smooth valence orbitals on a grid of 48×54×70 points, so it is only qualitative near a nucleus, and means nothing inside the cores. These are its values along the same lines.

| Share | Pt–Cl | Pb–Cl |
| --- | --- | --- |
| 0.25 | 0.56 | 0.17 |
| 0.30 | 0.37 | 0.30 |
| 0.35 | 0.23 | 0.37 |
| 0.40 | 0.18 | 0.30 |
| 0.45 | 0.24 | 0.20 |
| 0.50 | 0.41 | 0.25 |
| 0.55 | 0.64 | 0.45 |
| 0.60 | 0.78 | 0.69 |
| 0.65 | 0.83 | 0.81 |
| 0.70 | 0.82 | 0.86 |
| 0.75 | 0.76 | 0.85 |

| Pair | Mean ELF where the density is least |
| --- | --- |
| Pt–Cl | 0.37 |
| Pb–Cl | 0.15 |

Its maxima above 0.6 that lie over 0.45 Å from every nucleus mark bonding pairs, lone pairs, or the closed outer shell of an anion or a cation. One this close to a heavy atom can lie inside its core. In a void with almost no density the function is unreliable. Those over 0.5 Å beyond the nearest atom's covalent radius aren't listed. This is the highest beside each site.

| Nearest site | ELF | Fractional position | Distance (Å) | Next nearest | Its distance (Å) |
| --- | --- | --- | --- | --- | --- |
| Cl3 | 0.92 | 0.021 0.185 0.000 | 0.80 | Pt2 | 2.66 |
| Cl10 | 0.92 | 0.375 0.481 0.300 | 0.79 | Pt1 | 2.61 |
| Cl2 | 0.92 | 0.521 0.796 0.529 | 0.80 | Pt1 | 2.59 |
| Cl7 | 0.92 | 0.688 0.426 0.957 | 0.77 | Pt2 | 2.66 |
| Cl9 | 0.91 | 0.062 0.537 0.214 | 0.78 | Pt2 | 2.62 |
| Cl8 | 0.91 | 0.188 0.389 0.543 | 0.82 | Pt1 | 2.72 |
| Cl5 | 0.90 | 0.833 0.833 0.629 | 0.76 | Pb2 | 3.27 |
| Cl6 | 0.90 | 0.562 0.833 0.857 | 0.80 | Pb1 | 3.07 |
| Cl4 | 0.90 | 0.167 0.815 0.129 | 0.79 | Cl3 | 2.89 |
| Cl1 | 0.90 | 0.312 0.074 0.629 | 0.79 | Cl2 | 2.89 |

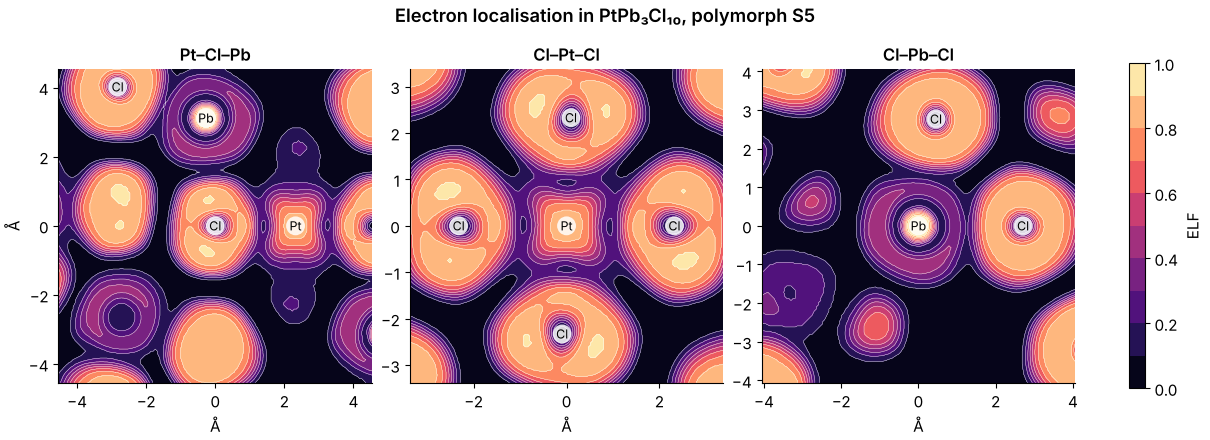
The electron localisation function of the valence electrons in planes through Pt–Cl–Pb, Cl–Pt–Cl and Cl–Pb–Cl. Atoms within 0.35 Å of a plane are labelled, and values inside their cores mean nothing. Any specks or ragged edges where the density is low are numerical noise.

VASP averages an electron's electrostatic energy in the smooth density over a small sphere round each nucleus. Between atoms of one element, a lower energy tends to bind the core electrons more tightly. It isn't a core level, which also feels exchange and correlation, and the true shape of the atom's own shells inside its sphere. So calculated core levels can split by more or less. These are VASP's values in eV, with the atoms in order of atomic number.

```
 average (electrostatic) potential at core
       1-151.0030       2-151.8776       3-151.6297       4-150.5760       5-150.9178
       6-150.9378       7-151.0030       8-150.5760       9-151.5779      10-151.6600
      11-151.8776      12-151.6600      13-151.5779      14-151.6297      15-151.6591
      16-151.8349      17-151.6591      18-151.8349      19-150.9378      20-150.9178
      21-101.3025      22-101.0975      23 -59.0465      24 -59.0465      25 -59.3780
      26 -59.3780      27 -59.0085      28 -59.0085
```

| Site | Energy at the core (eV) | Below the element's mean (eV) | Madelung potential of the Bader charges (V) | Of the nominal charges (V) |
| --- | --- | --- | --- | --- |
| Pt1 | -101.302 | +0.10 | -8.69 | -28.52 |
| Pt2 | -101.097 | -0.10 | -9.06 | -29.18 |
| Pb1 | -59.047 | -0.10 | -10.00 | -15.83 |
| Pb2 | -59.378 | +0.23 | -9.47 | -14.41 |
| Pb3 | -59.008 | -0.14 | -9.66 | -15.42 |
| Cl1 | -151.003 | -0.36 | +5.52 | +7.38 |
| Cl2 | -151.878 | +0.51 | +3.93 | +11.46 |
| Cl3 | -151.630 | +0.26 | +3.51 | +10.71 |
| Cl4 | -150.576 | -0.79 | +4.62 | +6.25 |
| Cl5 | -150.918 | -0.45 | +5.44 | +7.27 |
| Cl6 | -150.938 | -0.43 | +5.16 | +6.77 |
| Cl7 | -151.578 | +0.21 | +3.84 | +11.14 |
| Cl8 | -151.660 | +0.29 | +4.31 | +11.91 |
| Cl9 | -151.659 | +0.29 | +4.54 | +12.30 |
| Cl10 | -151.835 | +0.47 | +4.66 | +12.51 |

The Madelung potentials are Ewald sums over point charges at the other nuclei. A higher one binds electrons more tightly, but it leaves out the atom's own charge and the shapes of its neighbours, so it need not follow small shifts. Their energy, E = ½ Σ qV, is -2.59 eV per atom with the Bader charges and -10.87 with the nominal ones.

## Local structure and the atoms' vibrations of polymorph S5

The phonons here are calculated in the learned interatomic potential that was used for the structure search.

Total scattering and X-ray absorption fine structure see distances between atoms, blurred by vibration. Neighbours tend to move together, so the blur is less than their separate motions would give. For two atoms joined by the unit vector d, the mean square relative displacement is σ² = d·U₁·d + d·U₂·d − 2⟨(d·u₁)(d·u₂)⟩, where U is an atom's own mean square displacement and the last term is summed over all the phonons with their phases.

### Polymorph S5

The phonons are the learned potential's, from a supercell of 224 atoms and a mesh of 10×10×6 wave vectors. Distances are those of its static structure, with no thermal expansion.

#### Near contacts

Each row is a set of contacts that symmetry makes equal, in the first shell of its two elements. Two elements are listed if their shortest distance is within 1.25 times the larger of their nearest-neighbour distances. A shell ends at the widest gap in their distances that begins within 1.35 times the shortest. σ² is in Å². The last column is the share of the two atoms' separate motion at 300 K that their moving together removes.

| Pair | Length (Å) | In the primitive cell | σ² at 20 K | σ² at 100 K | σ² at 200 K | σ² at 300 K | σ² at 450 K | σ² at 600 K | Correlation |
| --- | --- | --- | --- | --- | --- | --- | --- | --- | --- |
| Pt–Cl | 2.309 | 2 | 0.0016 | 0.0017 | 0.0020 | 0.0025 | 0.0034 | 0.0043 | 93% |
| Pt–Cl | 2.311 | 2 | 0.0016 | 0.0017 | 0.0020 | 0.0025 | 0.0034 | 0.0044 | 93% |
| Pt–Cl | 2.313 | 2 | 0.0017 | 0.0017 | 0.0020 | 0.0026 | 0.0035 | 0.0045 | 94% |
| Pt–Cl | 2.319 | 2 | 0.0017 | 0.0017 | 0.0021 | 0.0026 | 0.0036 | 0.0046 | 93% |
| Pt–Cl | 2.320 | 2 | 0.0017 | 0.0017 | 0.0021 | 0.0026 | 0.0036 | 0.0046 | 93% |
| Pt–Cl | 2.325 | 2 | 0.0017 | 0.0018 | 0.0021 | 0.0027 | 0.0037 | 0.0048 | 90% |
| Pb–Cl | 2.677 | 2 | 0.0030 | 0.0038 | 0.0059 | 0.0083 | 0.0120 | 0.0159 | 90% |
| Pb–Cl | 2.710 | 2 | 0.0031 | 0.0044 | 0.0070 | 0.0100 | 0.0146 | 0.0193 | 86% |
| Pb–Cl | 2.719 | 2 | 0.0031 | 0.0041 | 0.0065 | 0.0093 | 0.0135 | 0.0179 | 84% |
| Pb–Cl | 2.768 | 2 | 0.0035 | 0.0049 | 0.0081 | 0.0116 | 0.0170 | 0.0225 | 75% |
| Pb–Cl | 2.774 | 2 | 0.0038 | 0.0058 | 0.0098 | 0.0141 | 0.0208 | 0.0276 | 79% |
| Pb–Cl | 2.786 | 2 | 0.0036 | 0.0057 | 0.0096 | 0.0139 | 0.0205 | 0.0272 | 74% |
| Pb–Cl | 2.836 | 2 | 0.0041 | 0.0067 | 0.0115 | 0.0168 | 0.0248 | 0.0329 | 67% |
| Pb–Cl | 2.848 | 2 | 0.0046 | 0.0080 | 0.0142 | 0.0208 | 0.0309 | 0.0410 | 69% |
| Pb–Cl | 2.962 | 2 | 0.0050 | 0.0103 | 0.0189 | 0.0278 | 0.0413 | 0.0549 | 64% |
| Pb–Cl | 2.985 | 2 | 0.0049 | 0.0091 | 0.0163 | 0.0239 | 0.0355 | 0.0471 | 61% |
| Pb–Cl | 3.007 | 2 | 0.0044 | 0.0078 | 0.0138 | 0.0201 | 0.0298 | 0.0396 | 70% |
| Pb–Cl | 3.044 | 2 | 0.0051 | 0.0102 | 0.0185 | 0.0272 | 0.0405 | 0.0538 | 51% |
| Pb–Cl | 3.052 | 2 | 0.0053 | 0.0103 | 0.0187 | 0.0276 | 0.0410 | 0.0545 | 54% |
| Pb–Cl | 3.086 | 2 | 0.0046 | 0.0086 | 0.0154 | 0.0226 | 0.0335 | 0.0444 | 60% |
| Pb–Cl | 3.106 | 2 | 0.0043 | 0.0075 | 0.0131 | 0.0191 | 0.0283 | 0.0376 | 59% |
| Pb–Cl | 3.196 | 2 | 0.0058 | 0.0119 | 0.0219 | 0.0323 | 0.0481 | 0.0640 | 45% |
| Pb–Cl | 3.199 | 2 | 0.0056 | 0.0117 | 0.0215 | 0.0318 | 0.0473 | 0.0629 | 58% |
| Pb–Cl | 3.250 | 2 | 0.0057 | 0.0130 | 0.0242 | 0.0357 | 0.0532 | 0.0708 | 42% |
| Pb–Cl | 3.280 | 2 | 0.0049 | 0.0091 | 0.0164 | 0.0241 | 0.0358 | 0.0475 | 53% |
| Pb–Cl | 3.327 | 2 | 0.0055 | 0.0146 | 0.0275 | 0.0408 | 0.0608 | 0.0809 | 36% |
| Pb–Cl | 3.341 | 2 | 0.0060 | 0.0147 | 0.0276 | 0.0409 | 0.0610 | 0.0811 | 33% |
| Pb–Cl | 3.408 | 2 | 0.0114 | 0.0372 | 0.0724 | 0.1081 | 0.1618 | 0.2155 | −11% |
| Pb–Cl | 3.433 | 2 | 0.0087 | 0.0246 | 0.0472 | 0.0703 | 0.1051 | 0.1399 | 1% |
| Pb–Cl | 3.503 | 2 | 0.0071 | 0.0177 | 0.0336 | 0.0499 | 0.0744 | 0.0990 | 12% |
| Pb–Cl | 3.556 | 2 | 0.0082 | 0.0273 | 0.0529 | 0.0789 | 0.1180 | 0.1571 | 4% |
| Pb–Cl | 3.596 | 2 | 0.0083 | 0.0222 | 0.0425 | 0.0631 | 0.0943 | 0.1256 | 18% |

Where a shell is narrow, a measurement sees its thermal σ² and the static variance of its lengths added together. By kind, and split at any gap of over 0.2 Å, these are:

| Pair | Contacts in the primitive cell | Mean length (Å) | Static variance (Å²) | Thermal σ² at 20 K (Å²) | At 300 K | Range of lengths (Å) | Range of σ² at 300 K |
| --- | --- | --- | --- | --- | --- | --- | --- |
| Pt–Cl | 12 | 2.316 | 0.0000 | 0.0017 | 0.0026 | 2.309 to 2.325 | 0.0025 to 0.0027 |
| Pb–Cl | 52 | 3.094 | 0.0760 | 0.0054 | 0.0326 | 2.677 to 3.596 | 0.0083 to 0.1081 |

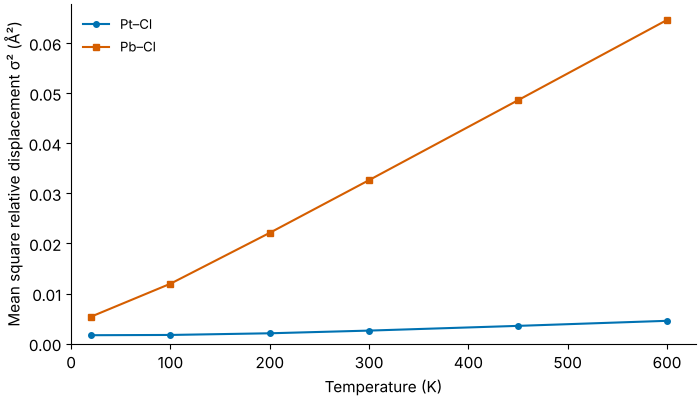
The mean σ² of each kind of near contact in S5. A stiff bond has a small value that rises slowly.

#### Pair distribution

Every pair within 13.5 Å adds a Gaussian of variance σ² at its distance. With ρᵢⱼ(r) the pairs of two elements per Å and per atom, each counted from both of its atoms, ρ the atoms per Å³ and w an element's weight, G(r) = Σ wᵢ·wⱼ·ρᵢⱼ(r)/(⟨w⟩²·r) − 4πr·ρ. Here ρ = 1/26.368. For X-rays w is taken as the atomic number, and for neutrons it is the natural element's scattering length in pymatgen's table. At 300 K, in 1/Å²:

| r (Å) | X-rays | neutrons |
| --- | --- | --- |
| 1.20 | −0.57 | −0.57 |
| 1.30 | −0.62 | −0.62 |
| 1.40 | −0.67 | −0.67 |
| 1.50 | −0.71 | −0.71 |
| 1.60 | −0.76 | −0.76 |
| 1.70 | −0.81 | −0.81 |
| 1.80 | −0.86 | −0.86 |
| 1.90 | −0.91 | −0.91 |
| 2.00 | −0.95 | −0.95 |
| 2.10 | −1.00 | −1.00 |
| 2.20 | −0.80 | −0.82 |
| 2.30 | 1.85 | 1.70 |
| 2.40 | −0.35 | −0.40 |
| 2.50 | −1.03 | −1.05 |
| 2.60 | −0.48 | −0.57 |
| 2.70 | 0.28 | 0.10 |
| 2.80 | 0.39 | 0.20 |
| 2.90 | 0.15 | 0.03 |
| 3.00 | 0.11 | 0.16 |
| 3.10 | 0.22 | 0.81 |
| 3.20 | 0.30 | 1.83 |
| 3.30 | 0.14 | 2.13 |
| 3.40 | −0.24 | 1.44 |
| 3.50 | −0.59 | 0.75 |
| 3.60 | −0.76 | 0.41 |
| 3.70 | −0.73 | 0.18 |
| 3.80 | −0.42 | −0.02 |
| 3.90 | 0.06 | −0.20 |
| 4.00 | 0.41 | −0.36 |
| 4.10 | 0.40 | −0.54 |
| 4.20 | 0.16 | −0.71 |
| 4.30 | −0.07 | −0.83 |
| 4.40 | −0.23 | −0.92 |
| 4.50 | −0.29 | −0.92 |
| 4.60 | −0.24 | −0.54 |
| 4.70 | −0.34 | −0.72 |
| 4.80 | −0.40 | −0.97 |
| 4.90 | −0.23 | −0.88 |
| 5.00 | 0.08 | −0.68 |
| 5.10 | 0.36 | −0.42 |
| 5.20 | 0.52 | −0.10 |
| 5.30 | 0.57 | 0.26 |
| 5.40 | 0.57 | 0.63 |
| 5.50 | 0.54 | 0.94 |
| 5.60 | 0.50 | 1.11 |
| 5.70 | 0.38 | 1.10 |
| 5.80 | 0.11 | 0.92 |
| 5.90 | −0.23 | 0.62 |
| 6.00 | −0.52 | 0.31 |
| 6.10 | −0.65 | 0.08 |
| 6.20 | −0.66 | −0.05 |
| 6.30 | −0.67 | −0.13 |
| 6.40 | −0.71 | −0.20 |
| 6.50 | −0.68 | −0.25 |
| 6.60 | −0.43 | −0.22 |
| 6.70 | −0.06 | −0.10 |
| 6.80 | 0.23 | 0.03 |
| 6.90 | 0.42 | 0.11 |
| 7.00 | 0.55 | 0.13 |
| 7.10 | 0.63 | 0.13 |
| 7.20 | 0.70 | 0.12 |
| 7.30 | 0.76 | 0.12 |
| 7.40 | 0.81 | 0.09 |
| 7.50 | 0.84 | 0.02 |
| 7.60 | 0.79 | −0.11 |
| 7.70 | 0.59 | −0.29 |
| 7.80 | 0.32 | −0.48 |
| 7.90 | 0.12 | −0.59 |
| 8.00 | 0.05 | −0.57 |

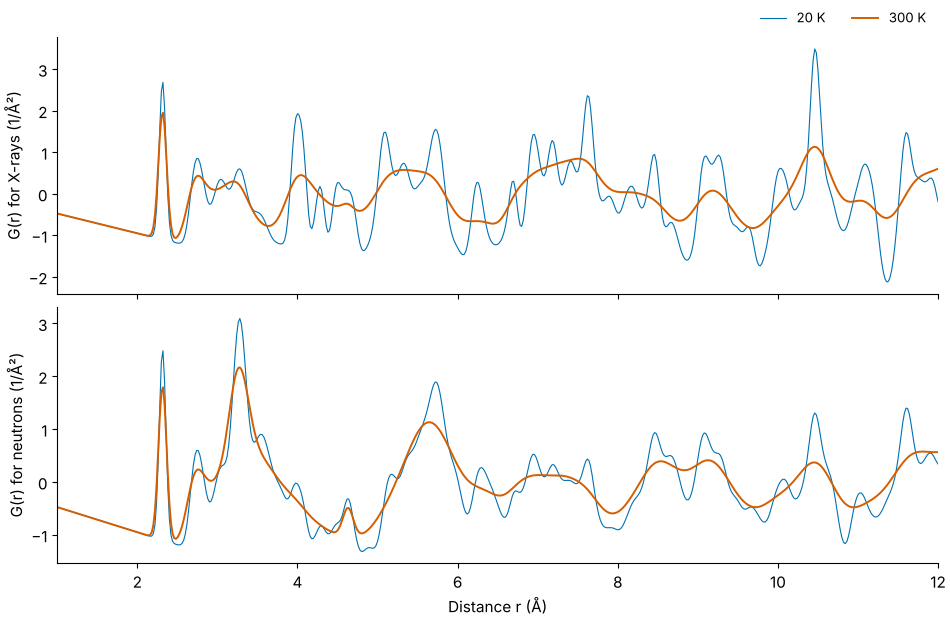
The reduced pair distribution function of S5 at 20 and 300 K, weighted for X-rays and for neutrons. The peaks' widths come from harmonic vibration alone, with no instrument's blur.

#### Kinetic energies and isotopes

An atom's kinetic energy K is half of its share of every mode's energy, and its mean force constant is its mass times its mean square angular frequency. K exceeds the classical 3kT/2 by an amount that, when hot, goes as the force constant over the mass, so among one element's sites the stiffest draws the heavy isotopes most. Modes too soft to count elsewhere are given their classical energy here. For a nominal isotope one unit heavier than the element's mean mass m, whether or not it has one, ln β = (K/kT − 3/2)/(m + 1), to first order in the mass. For the first site below at 300 K that is (40.722/25.852 − 1.5)/(35.45 + 1) = 2.06×10⁻³. Between two phases at equilibrium the difference of their 1000 ln β is the vibrational part of the fractionation, per thousand. In the heaviest elements the nucleus's size matters more.

| Element | Atoms | Nearest neighbour (Å) | K at 20 K (meV) | K at 300 K | K at 600 K | Force constant (N/m) | 1000 ln β at 300 K | At 600 K |
| --- | --- | --- | --- | --- | --- | --- | --- | --- |
| Cl | 2 | 2.719 | 14.276 | 40.722 | 78.538 | 55 | 2.06 | 0.52 |
| Cl | 2 | 2.319 | 18.328 | 42.276 | 79.346 | 101 | 3.71 | 0.95 |
| Cl | 2 | 2.325 | 18.124 | 42.189 | 79.301 | 99 | 3.62 | 0.93 |
| Cl | 2 | 2.677 | 14.531 | 40.851 | 78.605 | 59 | 2.20 | 0.56 |
| Cl | 2 | 2.774 | 13.789 | 40.524 | 78.436 | 50 | 1.85 | 0.47 |
| Cl | 2 | 2.768 | 14.066 | 40.689 | 78.521 | 54 | 2.03 | 0.51 |
| Cl | 2 | 2.309 | 18.718 | 42.480 | 79.455 | 108 | 3.93 | 1.01 |
| Cl | 2 | 2.311 | 18.025 | 42.281 | 79.353 | 102 | 3.72 | 0.95 |
| Cl | 2 | 2.313 | 18.281 | 42.330 | 79.376 | 103 | 3.77 | 0.97 |
| Cl | 2 | 2.320 | 17.341 | 42.037 | 79.225 | 95 | 3.46 | 0.89 |
| Pt | 1 | 2.311 | 14.905 | 41.720 | 79.068 | 472 | 0.58 | 0.15 |
| Pt | 1 | 2.309 | 15.009 | 41.717 | 79.066 | 472 | 0.58 | 0.15 |
| Pb | 2 | 2.677 | 6.121 | 39.207 | 77.772 | 71 | 0.08 | 0.02 |
| Pb | 2 | 2.836 | 5.331 | 39.064 | 77.699 | 47 | 0.05 | 0.01 |
| Pb | 2 | 2.710 | 6.066 | 39.208 | 77.773 | 71 | 0.08 | 0.02 |

### Limits

As a test, six supercells were drawn from the harmonic phonons' own distribution of displacements, with zero-point motion. This is the rms force that the harmonic constants miss in them, as a share of the whole, at the first of 100, 300 and 600 K where it passes 40%. A large share need not shift an element's mean frequency much.

| T (K) | All atoms of S5 | Cl | Pt | Pb |
| --- | --- | --- | --- | --- |
| 300 | 33% | 35% | 20% | 46% |
| 600 | 48% | 47% | 28% | 63% |

The motion is harmonic, so the peaks are symmetric. These values have no error bar of their own. With the force constants interpolated between the supercell's own wave vectors, S5 has imaginary modes down to 0.12i THz, which are left out of any sum that meets them. At q = (0, 0, 1/2) in the conventional cell's reciprocal axes, interpolation gives 0.12i THz, and a supercell that holds that wave vector gives 0.30 THz. So that mode is an artefact of the interpolation. In S5 48% of the rms force at 600 K isn't harmonic, so its values at that temperature and above are rough. For Pb in S5 46% of the rms force isn't harmonic at 300 K, so that element's motion is rough from there. No separate long-range electric term is added to the phonons, so the splitting of longitudinal from transverse optical modes is missing at Γ and rough near it. The Pb–Cl shell has no clear end, as the next distance after 3.596 Å is 3.809 Å.

## Optical properties of PtPb3Cl10 in polymorph S5

It is one ordered structure, in space group P-1.

#### Set-up

The cell has 28 atoms, and these vectors in Å, which fix the axes x, y and z and all fractional coordinates: a₁ = (7.6648, -0.0012, -0.0030); a₂ = (1.3674, 8.4158, 0.0013); a₃ = (0.8833, 0.3590, 11.6120). The ground state is that of r²SCAN+rVV10 in VASP, at 600 eV on a 3×3×2 mesh, with 272 valence electrons.

```
       N       E                     dE             d eps       ncg     rms          rms(c)
DAV:   1    -0.582709884919E+03   -0.58271E+03   -0.51773E+00  3840   0.127E+01    0.725E+00
DAV:   2    -0.582710648980E+03   -0.76406E-03   -0.42625E-01  5655   0.353E+00    0.233E+00
DAV:   3    -0.582717025156E+03   -0.63762E-02   -0.45801E-02  4860   0.105E+00    0.139E+00
DAV:   4    -0.582718337643E+03   -0.13125E-02   -0.67829E-03  4530   0.377E-01    0.511E-01
DAV:   5    -0.582718657923E+03   -0.32028E-03   -0.13285E-03  5205   0.162E-01    0.219E-01
DAV:   6    -0.582718671267E+03   -0.13345E-04   -0.24998E-04  4935   0.770E-02    0.131E-01
DAV:   7    -0.582718680355E+03   -0.90880E-05   -0.41211E-05  3780   0.200E-02    0.700E-02
DAV:   8    -0.582718682519E+03   -0.21637E-05   -0.31456E-06  2100   0.145E-02
   1 F= -.58271868E+03 E0= -.58271868E+03  d E =-.341284E-54
```

Its density was then held while many empty bands were found on other meshes. ε₂ is the sum of the squared dipoles of all the vertical transitions at each energy, broadened by Gaussians of 0.1 eV, since tetrahedra need too much memory in so large a cell. This treats electrons and holes as independent, so it has no excitons, no local fields and no transitions that need a phonon. These are the optical run's main settings.

```
ENCUT = 600
NBANDS = 351
ISMEAR = 0
SIGMA = 0.1
METAGGA = R2SCAN
LUSE_VDW = True
BPARAM = 11.95
CPARAM = 0.0093
ICHARG = 11
LOPTICS = True
OMEGAMAX = 120
NEDOS = 12001
CSHIFT = 1e-06
```

#### Convergence

Both meshes are moved off Γ by half a step, along each axis that has more than one point. A point that lies right on a light band's edge gives that edge too much weight. Here the edge isn't at Γ, so the mesh whose least direct gap is nearer the true one may overshoot, and the other fall short.

On the 4×3×2 mesh VASP's real part begins with the static tensor:

```
  frequency dependent      REAL DIELECTRIC FUNCTION (independent particle, no local field effects) density-density
     E(ev)        X           Y           Z
    0.000000    5.064891    5.018290    5.087866
```

On the 5×4×3 mesh VASP's real part begins with the static tensor:

```
  frequency dependent      REAL DIELECTRIC FUNCTION (independent particle, no local field effects) density-density
     E(ev)        X           Y           Z
    0.000000    5.077621    5.017389    5.088089
```

| Mesh | Distinct points | Bands | Complete to (eV) | Least direct gap (eV) | ε₁(0) along x | Along y | Along z | Mean |
| --- | --- | --- | --- | --- | --- | --- | --- | --- |
| 4×3×2 | 12 | 360 | 24.5 | 1.796 | 5.064 | 5.017 | 5.087 | 5.056 |
| 5×4×3 | 30 | 360 | 24.37 | 1.741 | 5.077 | 5.017 | 5.087 | 5.060 |

A run is complete up to its top band's lowest level, measured from the valence top. VASP rounds the number of bands up to suit its processors, so two meshes can have unlike numbers. The finer mesh is the one used from here on. As a check, the static limit was also summed directly from the dipoles at the mesh's points, as ε = 1 + (8π e²/V) Σ w r²/ΔE, where r² is the squared dipole as a mean over x, y and z, with e² = 14.400 eV Å, V = 749.07 Å³ and w each point's weight with its spins. That gives 5.060, against 5.061 from VASP. Up to 22 eV, where both runs are complete, this sum is 4.990 on the coarser mesh and 4.994 on the finer. The table shows how this sum and the oscillator strengths build up with the transitions' energy.

| Up to (eV) | ε₁(0) so far | Electrons' worth of strength |
| --- | --- | --- |
| 2 | 1.005 | 0.01 |
| 3 | 1.281 | 1.06 |
| 4 | 1.721 | 3.92 |
| 5 | 2.121 | 8.55 |
| 6 | 2.982 | 22.88 |
| 7 | 3.532 | 35.27 |
| 8 | 3.751 | 41.83 |
| 9 | 3.846 | 45.56 |
| 10 | 3.950 | 50.71 |
| 12 | 4.380 | 79.19 |
| 14 | 4.643 | 102.87 |
| 16 | 4.798 | 121.70 |
| 18 | 4.892 | 136.23 |
| 20 | 4.944 | 146.30 |
| 22 | 4.994 | 158.24 |
| 24 | 5.013 | 163.62 |
| 26 | 5.024 | 167.32 |
| 28 | 5.030 | 169.72 |
| 30 | 5.034 | 171.53 |
| all | 5.060 | 192.79 |

A complete set of bands would give about the cell's 272 electrons, so 79 are missing, all in transitions above 24.37 eV. One electron's strength at the energy ΔE adds (4π e² ħ²/mV)/ΔE² = 1.84 eV²/ΔE² to the static permittivity. So the permittivity here is too low, by at most 79 × 1.84/24.37² = 0.25, and by less as far as those transitions lie higher.

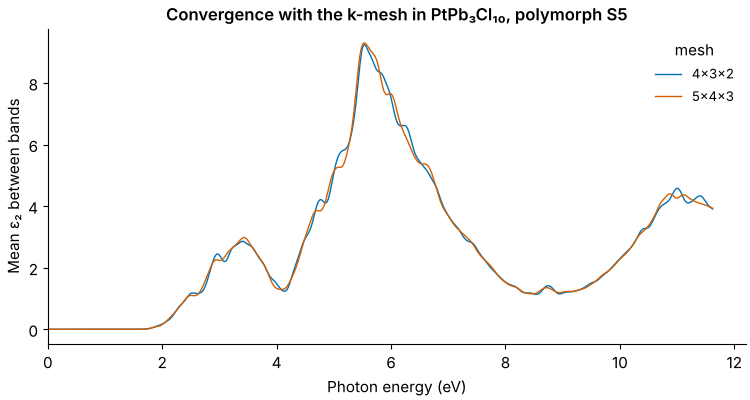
The mean ε₂ of transitions between bands on each k-mesh, as calculated, with no shift and no further smoothing.

#### The gap

The band edges were sought on the finer mesh and in a further run at the held density, at Γ and at the band edges' own points. These are VASP's levels in eV round the gap, where the edges and the least direct gap lie.

```
 k-point     2 :       0.0000   -0.5000    0.0000
  band No.  band energies     occupation
    135       0.7498      2.00000
    136       0.8721      2.00000
    137       2.5040      0.00000
    138       2.8465      0.00000
```

So r²SCAN+rVV10 has the valence top at (0, -0.5, 0) and the conduction bottom at (0, -0.5, 0), and its gap is 2.5040 − 0.8721 = 1.632 eV. The least direct gap is 1.632 eV, at (0, -0.5, 0).

A semilocal functional tends to make gaps too narrow, so the levels were calculated again in the hybrid HSE06. A gap needs fewer k-points than a spectrum does. It was run at 500 eV on a 2×2×2 mesh, with the band edges' own points added at no weight where the mesh lacks them. r²SCAN was run first with the same settings and no rVV10, to give the starting orbitals and a gap to compare with.

```
 k-point     3 :       0.0000    0.5000    0.0000
  band No.  band energies     occupation
    135       0.7584      2.00000
    136       0.8817      2.00000
    137       2.5252      0.00000
    138       2.8635      0.00000
```

Its gap is 2.5252 − 0.8817 = 1.643 eV, and its least direct gap among these few points 1.643 eV. The hybrid then took these settings and cycles.

```
ENCUT = 500
NBANDS = 150
GGA = PE
LHFCALC = True
HFSCREEN = 0.20787
PRECFOCK = Fast
```

```
       N       E                     dE             d eps       ncg     rms          rms(c)
DAV:   1    -0.116681484485E+03   -0.11668E+03   -0.16757E+01  3660   0.427E+01    0.463E+00
DAV:   2    -0.116567185904E+03    0.11430E+00   -0.75994E-01  4020   0.519E+00    0.388E+00
DAV:   3    -0.116432076240E+03    0.13511E+00   -0.18513E-01  3810   0.399E+00    0.313E+00
DAV:   4    -0.116384033752E+03    0.48042E-01   -0.75249E-02  3480   0.253E+00    0.240E+00
DAV:   5    -0.116366543521E+03    0.17490E-01   -0.23685E-02  2370   0.148E+00    0.176E+00
DAV:   6    -0.116360193053E+03    0.63505E-02   -0.10939E-02  2880   0.866E-01    0.129E+00
DAV:   7    -0.116357847439E+03    0.23456E-02   -0.36659E-03  2490   0.507E-01    0.952E-01
DAV:   8    -0.116356868889E+03    0.97855E-03   -0.12035E-03  1935   0.307E-01    0.706E-01
DAV:   9    -0.116356445663E+03    0.42323E-03   -0.56831E-04  1515   0.214E-01    0.524E-01
DAV:  10    -0.116356248136E+03    0.19753E-03   -0.34907E-04  1470   0.157E-01
   1 F= -.11635625E+03 E0= -.11635625E+03  d E =-.129289-133
```

These are its levels at every point that was run.

```
 k-point     1 :       0.0000    0.0000    0.0000
  band No.  band energies     occupation
    135       0.2724      2.00000
    136       0.3111      2.00000
    137       2.9371      0.00000
    138       3.2032      0.00000
 k-point     2 :       0.5000    0.0000    0.0000
  band No.  band energies     occupation
    135       0.1634      2.00000
    136       0.3899      2.00000
    137       3.2573      0.00000
    138       3.4587      0.00000
 k-point     3 :       0.0000    0.5000    0.0000
  band No.  band energies     occupation
    135       0.2581      2.00000
    136       0.3868      2.00000
    137       2.8439      0.00000
    138       3.2096      0.00000
 k-point     4 :       0.5000    0.5000    0.0000
  band No.  band energies     occupation
    135       0.2591      2.00000
    136       0.3054      2.00000
    137       3.3272      0.00000
    138       3.4847      0.00000
 k-point     5 :       0.0000    0.0000    0.5000
  band No.  band energies     occupation
    135       0.2527      2.00000
    136       0.2975      2.00000
    137       3.1235      0.00000
    138       3.1687      0.00000
 k-point     6 :       0.5000    0.0000    0.5000
  band No.  band energies     occupation
    135       0.2155      2.00000
    136       0.2808      2.00000
    137       3.2792      0.00000
    138       3.4092      0.00000
 k-point     7 :       0.0000    0.5000    0.5000
  band No.  band energies     occupation
    135       0.2784      2.00000
    136       0.3542      2.00000
    137       3.0769      0.00000
    138       3.1292      0.00000
 k-point     8 :       0.5000    0.5000    0.5000
  band No.  band energies     occupation
    135       0.1985      2.00000
    136       0.3695      2.00000
    137       3.3377      0.00000
    138       3.4437      0.00000
```

The valence top lies at (0.5, 0, 0) and the conduction bottom at (0, 0.5, 0), so the gap is 2.8439 − 0.3899 = 2.454 eV. Among these points the least direct gap is 2.457 eV, at (0, 0.5, 0). At the same settings the hybrid thus changes the gap by +0.811 eV. Those settings, with no rVV10, a lower cutoff and fewer points, take the gap from r²SCAN+rVV10's 1.632 to 1.643 eV, which no error bar here covers. Against the gap of the spectrum's own bands, HSE06's lies 2.4540 − 1.6319 = 0.8221 eV higher. Moving all their empty levels up by that puts their least direct gap at 1.632 + 0.822 = 2.45 eV.

For an error bar both were run again on a 2×2×1 mesh. First r²SCAN, then HSE06:

```
 k-point     3 :       0.0000    0.5000    0.0000
  band No.  band energies     occupation
    135       0.7594      2.00000
    136       0.8857      2.00000
    137       2.5295      0.00000
    138       2.8666      0.00000
```

```
 k-point     2 :       0.5000    0.0000    0.0000
  band No.  band energies     occupation
    135       0.1631      2.00000
    136       0.3882      2.00000
    137       3.2591      0.00000
    138       3.4695      0.00000
 k-point     3 :       0.0000    0.5000    0.0000
  band No.  band energies     occupation
    135       0.2563      2.00000
    136       0.3881      2.00000
    137       2.8502      0.00000
    138       3.2134      0.00000
```

Here the gaps are 2.5295 − 0.8857 = 1.644 eV and 2.8502 − 0.3882 = 2.462 eV, so the hybrid's change is +0.818 eV. HSE06's gaps on the two meshes differ by |2.4540 − 2.4620| = 0.0080 eV.

Heavy atoms' orbitals make up part of the band edges, so r²SCAN was also run with spinors and spin–orbit coupling, self-consistently on a 2×2×1 mesh with the band edges' own points added. Without the coupling it gave edges that are already printed above. These are the edges with it, where each level holds one electron.

```
 k-point     3 :       0.0000    0.5000    0.0000
  band No.  band energies     occupation
    269       0.7550      1.00000
    270       0.7550      1.00000
    271       0.9001      1.00000
    272       0.9001      1.00000
    273       2.5442      0.00000
    274       2.5442      0.00000
    275       2.8635      0.00000
    276       2.8635      0.00000
```

The gap goes from 2.5295 − 0.8857 = 1.644 eV to 2.5442 − 0.9001 = 1.644 eV, a change of 0.000 eV. Added to HSE06's gap, that gives 2.45 eV. The spectrum below leaves the coupling out.

#### Which transitions are allowed

A transition's oscillator strength along an axis is f = ΔE |r|² / (ħ²/2m), with r the dipole between its two states, read from VASP's file WAVEDER. It is added up over degenerate levels, for one spin. ħ²/2m is 3.810 eV Å². Here and below, physical constants are CODATA's. V1 is the highest filled band and C1 the lowest empty one. Here a transition counts as allowed if f reaches 0.05 along some axis, as forbidden if it stays under 0.001, and as weak in between. These are the lowest at the points of the further run, among those from at most the 11 highest filled bands to at most the 7 lowest empty ones, with r²SCAN+rVV10's own energies.

At (0.1, 0.375, 0.167):

| ΔE (eV) | From | To | r² along x, y, z (Å²) | f along x | f along y | f along z | Kind |
| --- | --- | --- | --- | --- | --- | --- | --- |
| 1.741 | V1 (Cl p 64%, Pt d 18% and Pb s 17%) | C1 (Pt d 63% and Cl p 30%) | 0.0034, 0.0047, 0.0059 | 0.0016 | 0.0022 | 0.0027 | weak |
| 1.847 | V2 (Cl p 62%, Pb s 18% and Pt d 16%) | C1 (Pt d 63% and Cl p 30%) | 0.0199, 0.0021, 0.0287 | 0.0097 | 0.0010 | 0.0139 | weak |
| 1.905 | V3 (Cl p 74% and Pb s 19%) | C1 (Pt d 63% and Cl p 30%) | 0.0024, 0.0033, 0.0005 | 0.0012 | 0.0016 | 0.0003 | weak |
| 2.005 | V4 (Cl p 56%, Pb s 24% and Pt d 17%) | C1 (Pt d 63% and Cl p 30%) | 0.0016, 0.0283, 0.0084 | 0.0008 | 0.0149 | 0.0044 | weak |
| 2.056 | V1 (Cl p 64%, Pt d 18% and Pb s 17%) | C2 (Pt d 60% and Cl p 34%) | 0.0000, 0.0616, 0.0006 | 0.0000 | 0.0333 | 0.0003 | weak |
| 2.072 | V5 (Cl p 61%, Pb s 24% and Pt d 12%) | C1 (Pt d 63% and Cl p 30%) | 0.0297, 0.0156, 0.0058 | 0.0161 | 0.0085 | 0.0032 | weak |
| 2.129 | V6 (Cl p 64% and Pt d 28%) | C1 (Pt d 63% and Cl p 30%) | 0.0057, 0.0199, 0.0001 | 0.0032 | 0.0111 | 0.0000 | weak |
| 2.158 | V7 (Cl p 62%, Pt d 24% and Pb s 12%) | C1 (Pt d 63% and Cl p 30%) | 0.0156, 0.0218, 0.0118 | 0.0088 | 0.0124 | 0.0067 | weak |
| 2.159 | V1 (Cl p 64%, Pt d 18% and Pb s 17%) | C3 (Pt d 61% and Cl p 36%) | 0.0042, 0.0031, 0.0003 | 0.0024 | 0.0018 | 0.0002 | weak |
| 2.163 | V2 (Cl p 62%, Pb s 18% and Pt d 16%) | C2 (Pt d 60% and Cl p 34%) | 0.0000, 0.0499, 0.0078 | 0.0000 | 0.0284 | 0.0044 | weak |
| 2.221 | V3 (Cl p 74% and Pb s 19%) | C2 (Pt d 60% and Cl p 34%) | 0.0064, 0.0007, 0.0018 | 0.0037 | 0.0004 | 0.0011 | weak |
| 2.266 | V2 (Cl p 62%, Pb s 18% and Pt d 16%) | C3 (Pt d 61% and Cl p 36%) | 0.0137, 0.0061, 0.0005 | 0.0081 | 0.0036 | 0.0003 | weak |

At (0, -0.5, 0):

| ΔE (eV) | From | To | r² along x, y, z (Å²) | f along x | f along y | f along z | Kind |
| --- | --- | --- | --- | --- | --- | --- | --- |
| 1.632 | V1 (Cl p 59%, Pb s 20% and Pt d 18%) | C1 (Pt d 64% and Cl p 28%) | 0.0000, 0.0000, 0.0000 | 0.0000 | 0.0000 | 0.0000 | forbidden |
| 1.754 | V2 (Cl p 62%, Pt d 19% and Pb s 17%) | C1 (Pt d 64% and Cl p 28%) | 0.0000, 0.0000, 0.0000 | 0.0000 | 0.0000 | 0.0000 | forbidden |
| 1.846 | V3 (Cl p 78% and Pb s 20%) | C1 (Pt d 64% and Cl p 28%) | 0.0165, 0.0006, 0.0077 | 0.0080 | 0.0003 | 0.0037 | weak |
| 1.911 | V4 (Cl p 70% and Pb s 27%) | C1 (Pt d 64% and Cl p 28%) | 0.0844, 0.0308, 0.0002 | 0.0423 | 0.0154 | 0.0001 | weak |
| 1.926 | V5 (Cl p 55% and Pt d 35%) | C1 (Pt d 64% and Cl p 28%) | 0.0000, 0.0000, 0.0000 | 0.0000 | 0.0000 | 0.0000 | forbidden |
| 1.974 | V1 (Cl p 59%, Pb s 20% and Pt d 18%) | C2 (Pt d 60% and Cl p 32%) | 0.0000, 0.0000, 0.0000 | 0.0000 | 0.0000 | 0.0000 | forbidden |
| 2.034 | V6 (Cl p 52%, Pt d 34% and Pb s 12%) | C1 (Pt d 64% and Cl p 28%) | 0.0000, 0.0000, 0.0000 | 0.0000 | 0.0000 | 0.0000 | forbidden |
| 2.066 | V7 (Cl p 79% and Pb s 17%) | C1 (Pt d 64% and Cl p 28%) | 0.0027, 0.0948, 0.0077 | 0.0015 | 0.0514 | 0.0042 | allowed |
| 2.097 | V2 (Cl p 62%, Pt d 19% and Pb s 17%) | C2 (Pt d 60% and Cl p 32%) | 0.0000, 0.0000, 0.0000 | 0.0000 | 0.0000 | 0.0000 | forbidden |
| 2.133 | V1 (Cl p 59%, Pb s 20% and Pt d 18%) | C3 (Pt d 60% and Cl p 36%) | 0.0000, 0.0000, 0.0000 | 0.0000 | 0.0000 | 0.0000 | forbidden |
| 2.186 | V8 (Cl p 51% and Pt d 42%) | C1 (Pt d 64% and Cl p 28%) | 0.0000, 0.0000, 0.0000 | 0.0000 | 0.0000 | 0.0000 | forbidden |
| 2.188 | V3 (Cl p 78% and Pb s 20%) | C2 (Pt d 60% and Cl p 32%) | 0.0276, 0.0452, 0.0001 | 0.0158 | 0.0260 | 0.0001 | weak |

At Γ:

| ΔE (eV) | From | To | r² along x, y, z (Å²) | f along x | f along y | f along z | Kind |
| --- | --- | --- | --- | --- | --- | --- | --- |
| 1.819 | V1 (Cl p 60%, Pt d 21% and Pb s 16%) | C1 (Pt d 63% and Cl p 30%) | 0.0000, 0.0000, 0.0000 | 0.0000 | 0.0000 | 0.0000 | forbidden |
| 1.853 | V2 (Cl p 71% and Pb s 26%) | C1 (Pt d 63% and Cl p 30%) | 0.0065, 0.1083, 0.0166 | 0.0032 | 0.0527 | 0.0081 | allowed |
| 1.921 | V3 (Cl p 56%, Pb s 22% and Pt d 20%) | C1 (Pt d 63% and Cl p 30%) | 0.0000, 0.0000, 0.0000 | 0.0000 | 0.0000 | 0.0000 | forbidden |
| 1.949 | V4 (Cl p 69% and Pb s 28%) | C1 (Pt d 63% and Cl p 30%) | 0.0766, 0.0228, 0.0316 | 0.0392 | 0.0117 | 0.0162 | weak |
| 2.053 | V5 (Cl p 60%, Pt d 25% and Pb s 11%) | C1 (Pt d 63% and Cl p 30%) | 0.0000, 0.0000, 0.0000 | 0.0000 | 0.0000 | 0.0000 | forbidden |
| 2.066 | V1 (Cl p 60%, Pt d 21% and Pb s 16%) | C2 (Pt d 61% and Cl p 34%) | 0.0000, 0.0000, 0.0000 | 0.0000 | 0.0000 | 0.0000 | forbidden |
| 2.099 | V2 (Cl p 71% and Pb s 26%) | C2 (Pt d 61% and Cl p 34%) | 0.0032, 0.0177, 0.0331 | 0.0017 | 0.0098 | 0.0182 | weak |
| 2.158 | V6 (Pt d 53% and Cl p 45%) | C1 (Pt d 63% and Cl p 30%) | 0.0000, 0.0000, 0.0000 | 0.0000 | 0.0000 | 0.0000 | forbidden |
| 2.161 | V1 (Cl p 60%, Pt d 21% and Pb s 16%) | C3 (Pt d 62% and Cl p 35%) | 0.0000, 0.0000, 0.0000 | 0.0000 | 0.0000 | 0.0000 | forbidden |
| 2.167 | V3 (Cl p 56%, Pb s 22% and Pt d 20%) | C2 (Pt d 61% and Cl p 34%) | 0.0000, 0.0000, 0.0000 | 0.0000 | 0.0000 | 0.0000 | forbidden |
| 2.193 | V7 (Cl p 82% and Pb s 16%) | C1 (Pt d 63% and Cl p 30%) | 0.0728, 0.0002, 0.0051 | 0.0419 | 0.0001 | 0.0029 | weak |
| 2.194 | V2 (Cl p 71% and Pb s 26%) | C3 (Pt d 62% and Cl p 35%) | 0.0087, 0.0712, 0.0129 | 0.0050 | 0.0410 | 0.0074 | weak |

The lowest transition, at (0, -0.5, 0), goes from Cl p 59%, Pb s 20% and Pt d 18% to Pt d 64% and Cl p 28%. It is forbidden. The lowest allowed one at the points listed lies 0.221 eV higher, at Γ.

#### The spectrum

These are rows of VASP's imaginary part, every 0.1 eV and then every 0.5, on the 5×4×3 mesh, from just under the gap, before any shift.

```
  frequency dependent IMAGINARY DIELECTRIC FUNCTION (independent particle, no local field effects) density-density
     E(ev)      X         Y         Z
    1.400000    0.000000    0.000000    0.000000
    1.500000    0.000008    0.000023    0.000005
    1.600000    0.000479    0.001318    0.000303
    1.700000    0.006132    0.015162    0.004185
    1.800000    0.022061    0.064105    0.029855
    1.900000    0.039226    0.112518    0.093062
    2.000000    0.097958    0.229569    0.138507
    2.100000    0.201133    0.476441    0.259637
    2.200000    0.309123    0.787856    0.423656
    2.300000    0.435168    1.142733    0.595116
    2.400000    0.633538    1.345461    0.898908
    2.500000    0.958858    1.335242    0.991512
    2.600000    1.042044    1.383387    0.899432
    2.700000    1.479557    1.570677    1.016002
    2.800000    2.383734    1.675371    1.381507
    2.900000    2.754741    1.959667    1.912789
    3.000000    2.437661    2.278445    1.956078
    3.100000    2.653135    2.368986    2.114704
    3.200000    3.000519    2.342798    2.479118
    3.300000    3.019812    2.339841    2.916419
    3.400000    3.024338    2.447310    3.418020
    3.500000    2.661127    2.414750    3.545016
    3.600000    2.438115    2.095754    3.241285
    3.700000    2.354385    1.710063    2.877219
    3.800000    2.221147    1.496706    2.361676
    3.900000    1.590667    1.354543    1.834236
    4.000000    1.348461    1.162021    1.482505
    4.100000    1.389473    1.181832    1.316217
    4.200000    1.642203    1.325447    1.376073
    4.300000    2.042888    1.647460    1.747155
    4.400000    2.413807    2.342087    2.293515
    4.500000    3.175698    2.697502    3.116202
    4.600000    4.326920    2.750031    3.506538
    4.700000    5.411284    2.758796    3.453157
    4.800000    5.328174    2.871870    3.545276
    4.900000    6.065570    3.416542    3.995485
    5.000000    6.074278    4.078444    5.228513
    5.100000    5.406571    4.291185    6.112909
    5.200000    5.399609    4.581735    6.541911
    5.300000    5.976832    5.565591    7.457368
    5.400000    6.830026    7.644334    9.496151
    5.500000    7.348191    9.431912   11.011065
    5.600000    7.782104    9.787465    9.938118
    5.700000    8.084050   10.040809    8.636453
    5.800000    7.328207    9.670869    8.061661
    5.900000    6.997096    8.195571    7.728617
    6.000000    7.416247    7.789859    7.751049
    6.100000    6.747568    7.470102    7.109936
    6.200000    6.187025    7.091943    6.156191
    6.300000    6.000498    6.622084    5.649744
    6.400000    5.422346    5.930343    5.575901
    6.500000    5.316862    5.370873    5.491138
    6.600000    5.296333    5.108808    5.638168
    6.700000    4.839365    4.947210    5.559395
    6.800000    4.353736    4.430012    4.842574
    6.900000    4.013782    4.017678    3.933789
    7.000000    3.830713    4.059047    3.179980
    7.100000    3.423070    4.012222    2.756515
    7.200000    3.093412    3.813505    2.718010
    7.300000    2.834915    3.582282    2.660200
    7.400000    2.627626    3.380700    2.482393
    7.500000    2.383935    3.063406    2.195602
    7.600000    2.198089    2.756850    2.019729
    7.700000    2.124723    2.522531    1.781502
    7.800000    1.994053    2.181720    1.602092
    7.900000    1.734282    1.834387    1.452533
    8.000000    1.574590    1.615609    1.361788
    8.100000    1.523536    1.480890    1.245770
    8.200000    1.472124    1.375646    1.219621
    8.300000    1.225137    1.228007    1.214461
    8.400000    1.122307    1.151239    1.189909
    8.500000    1.175781    1.085113    1.198675
    8.600000    1.293631    1.054354    1.400205
    8.700000    1.401203    1.087584    1.557892
    8.800000    1.359296    1.126488    1.416343
    8.900000    1.213928    1.112300    1.266449
    9.000000    1.167541    1.130352    1.313113
    9.100000    1.273401    1.125887    1.296429
    9.200000    1.331252    1.124697    1.258638
    9.300000    1.404906    1.179071    1.275704
    9.400000    1.489031    1.244937    1.316889
    9.500000    1.594740    1.328040    1.455813
    9.600000    1.663619    1.499770    1.623684
    9.700000    1.758823    1.740159    1.810301
    9.800000    1.945204    1.877146    1.874858
    9.900000    2.135490    2.008831    2.062222
   10.000000    2.348076    2.208248    2.285588
   10.100000    2.651019    2.243708    2.461234
   10.200000    2.949632    2.378455    2.693170
   10.300000    3.225132    2.701341    2.950735
   10.400000    3.394043    2.985527    3.108652
   10.500000    3.488016    3.347054    3.244947
   10.600000    3.723206    3.611646    3.689548
   10.700000    3.899828    3.863608    4.436919
   10.800000    4.040936    4.254942    4.588207
   10.900000    4.196579    4.662649    4.293134
   11.000000    4.072634    4.678057    4.041337
   11.100000    4.303728    4.691159    4.100403
   11.200000    4.277138    4.584313    3.941366
   11.300000    4.146887    4.480702    3.844012
   11.400000    4.112169    4.321814    3.859157
   11.500000    4.001236    4.247950    3.836194
   11.600000    3.950569    4.226681    3.661470
   12.000000    3.487208    3.727861    3.631869
   12.500000    3.054082    3.021594    3.140591
   13.000000    2.669729    2.459039    2.463840
   13.500000    2.282895    2.145435    2.182088
   14.000000    1.964079    1.938109    2.073768
   14.500000    1.991656    1.843468    2.024626
   15.000000    1.866928    1.825242    1.891766
   15.500000    1.662309    1.752899    1.723570
   16.000000    1.462589    1.636835    1.569533
   16.500000    1.393246    1.390201    1.426671
   17.000000    1.218660    1.168900    1.229061
   17.500000    1.095267    1.093185    1.084601
   18.000000    1.008157    0.950958    0.957263
   18.500000    0.906152    0.824442    0.855901
   19.000000    0.780312    0.729518    0.748339
   19.500000    0.716008    0.655371    0.656990
   20.000000    0.666869    0.655151    0.654448
   20.500000    0.899955    0.917679    0.921835
   21.000000    0.877805    0.932494    0.933610
   21.500000    0.760598    0.818047    0.779185
   22.000000    0.610291    0.682215    0.626450
   22.500000    0.365106    0.353904    0.369817
   23.000000    0.289249    0.282336    0.290527
   23.500000    0.264479    0.262702    0.265147
   24.000000    0.246311    0.241437    0.244826
```

Every transition under 30 eV was moved up by the 0.822 eV that brings the gap to HSE06's, with its dipole kept, and ε₁ was found again. That takes the mean static permittivity from 5.06 to 4.57, with principal values from 4.44 to 4.65.

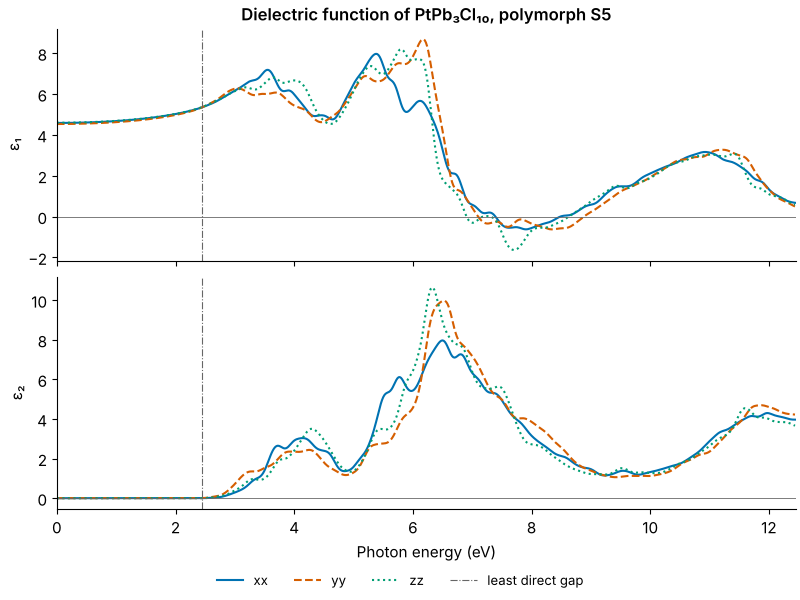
The real (top) and imaginary (bottom) diagonal parts of the dielectric tensor from independent transitions in r²SCAN+rVV10, moved up by 0.82 eV to HSE06's gap, smoothed by 0.05 eV.

The table gives the tensor that results, in the axes above, each value as a mean over 0.02 eV. The complex index is n + ik = √ε, the absorption coefficient is α = 4πk/λ, and the reflectance face on is |(√ε − 1)/(√ε + 1)|². In the table n, k and α are those of the mean of the tensor's diagonal, and R is the mean over its three principal polarisations.

| Energy (eV) | ε₁ xx | ε₁ yy | ε₁ zz | ε₁ xy | ε₁ xz | ε₁ yz | ε₂ xx | ε₂ yy | ε₂ zz | ε₂ xy | ε₂ xz | ε₂ yz | n | k | α (1/µm) | R (%) |
| --- | --- | --- | --- | --- | --- | --- | --- | --- | --- | --- | --- | --- | --- | --- | --- | --- |
| 0.0 | 4.58 | 4.53 | 4.60 | -0.08 | -0.03 | -0.07 | 0.00 | 0.00 | 0.00 | 0.00 | 0.00 | 0.00 | 2.138 | 0.000 | 0.00 | 13.2 |
| 0.5 | 4.61 | 4.56 | 4.62 | -0.08 | -0.03 | -0.07 | 0.00 | 0.00 | 0.00 | 0.00 | 0.00 | 0.00 | 2.143 | 0.000 | 0.00 | 13.2 |
| 1.0 | 4.68 | 4.62 | 4.69 | -0.09 | -0.03 | -0.07 | 0.00 | 0.00 | 0.00 | 0.00 | 0.00 | 0.00 | 2.159 | 0.000 | 0.00 | 13.5 |
| 1.5 | 4.81 | 4.75 | 4.82 | -0.09 | -0.04 | -0.07 | 0.00 | 0.00 | 0.00 | 0.00 | 0.00 | 0.00 | 2.189 | 0.000 | 0.00 | 13.9 |
| 1.6 | 4.84 | 4.79 | 4.85 | -0.09 | -0.04 | -0.07 | 0.00 | 0.00 | 0.00 | 0.00 | 0.00 | 0.00 | 2.197 | 0.000 | 0.00 | 14.0 |
| 1.7 | 4.88 | 4.83 | 4.89 | -0.09 | -0.04 | -0.08 | 0.00 | 0.00 | 0.00 | 0.00 | 0.00 | 0.00 | 2.206 | 0.000 | 0.00 | 14.1 |
| 1.8 | 4.92 | 4.87 | 4.93 | -0.10 | -0.04 | -0.08 | 0.00 | 0.00 | 0.00 | 0.00 | 0.00 | 0.00 | 2.215 | 0.000 | 0.00 | 14.3 |
| 1.9 | 4.97 | 4.92 | 4.98 | -0.10 | -0.04 | -0.08 | 0.00 | 0.00 | 0.00 | 0.00 | 0.00 | 0.00 | 2.226 | 0.000 | 0.00 | 14.4 |
| 2.0 | 5.02 | 4.98 | 5.03 | -0.10 | -0.04 | -0.08 | 0.00 | 0.00 | 0.00 | 0.00 | 0.00 | 0.00 | 2.238 | 0.000 | 0.00 | 14.6 |
| 2.1 | 5.08 | 5.04 | 5.09 | -0.10 | -0.05 | -0.08 | 0.00 | 0.00 | 0.00 | 0.00 | 0.00 | 0.00 | 2.251 | 0.000 | 0.00 | 14.8 |
| 2.2 | 5.14 | 5.11 | 5.15 | -0.11 | -0.05 | -0.09 | 0.00 | 0.00 | 0.00 | 0.00 | 0.00 | 0.00 | 2.266 | 0.000 | 0.00 | 15.0 |
| 2.3 | 5.22 | 5.19 | 5.22 | -0.11 | -0.05 | -0.09 | 0.00 | 0.00 | 0.00 | 0.00 | 0.00 | 0.00 | 2.283 | 0.000 | 0.00 | 15.3 |
| 2.4 | 5.30 | 5.29 | 5.31 | -0.11 | -0.06 | -0.10 | 0.00 | 0.00 | 0.00 | 0.00 | 0.00 | 0.00 | 2.302 | 0.000 | 0.00 | 15.6 |
| 2.5 | 5.41 | 5.42 | 5.42 | -0.11 | -0.06 | -0.10 | 0.00 | 0.01 | 0.00 | 0.00 | 0.00 | 0.00 | 2.326 | 0.001 | 0.03 | 15.9 |
| 2.6 | 5.52 | 5.57 | 5.55 | -0.12 | -0.06 | -0.12 | 0.02 | 0.05 | 0.02 | 0.01 | 0.00 | 0.00 | 2.355 | 0.007 | 0.17 | 16.3 |
| 2.7 | 5.66 | 5.71 | 5.68 | -0.14 | -0.06 | -0.13 | 0.04 | 0.10 | 0.08 | 0.02 | 0.00 | -0.01 | 2.384 | 0.015 | 0.42 | 16.7 |
| 2.8 | 5.83 | 5.94 | 5.82 | -0.16 | -0.06 | -0.13 | 0.08 | 0.19 | 0.12 | 0.00 | 0.01 | -0.01 | 2.422 | 0.027 | 0.76 | 17.3 |
| 2.9 | 6.00 | 6.15 | 6.01 | -0.15 | -0.08 | -0.18 | 0.17 | 0.42 | 0.22 | -0.01 | 0.03 | -0.01 | 2.461 | 0.055 | 1.62 | 17.8 |
| 3.0 | 6.16 | 6.28 | 6.14 | -0.17 | -0.10 | -0.22 | 0.29 | 0.71 | 0.40 | 0.03 | 0.02 | -0.06 | 2.490 | 0.093 | 2.83 | 18.3 |
| 3.1 | 6.33 | 6.28 | 6.28 | -0.25 | -0.11 | -0.22 | 0.41 | 1.06 | 0.55 | -0.01 | 0.03 | -0.18 | 2.513 | 0.134 | 4.21 | 18.7 |
| 3.2 | 6.55 | 6.11 | 6.36 | -0.23 | -0.17 | -0.11 | 0.58 | 1.32 | 0.83 | -0.09 | 0.06 | -0.23 | 2.524 | 0.180 | 5.85 | 18.9 |
| 3.3 | 6.68 | 5.92 | 6.22 | -0.20 | -0.25 | -0.04 | 0.91 | 1.36 | 1.00 | -0.11 | 0.00 | -0.23 | 2.514 | 0.217 | 7.25 | 18.9 |
| 3.4 | 6.73 | 5.99 | 6.24 | -0.18 | -0.25 | 0.06 | 1.02 | 1.35 | 0.91 | -0.14 | -0.07 | -0.21 | 2.523 | 0.217 | 7.46 | 19.0 |
| 3.5 | 7.16 | 6.01 | 6.52 | -0.14 | -0.29 | 0.11 | 1.32 | 1.55 | 0.97 | -0.16 | -0.08 | -0.12 | 2.574 | 0.248 | 8.81 | 19.8 |
| 3.6 | 7.19 | 6.02 | 6.80 | -0.05 | -0.39 | 0.11 | 2.19 | 1.63 | 1.28 | -0.12 | -0.23 | -0.01 | 2.604 | 0.326 | 11.90 | 20.4 |
| 3.7 | 6.56 | 6.10 | 6.81 | -0.12 | -0.25 | 0.02 | 2.73 | 1.88 | 1.82 | -0.01 | -0.48 | 0.06 | 2.581 | 0.415 | 15.56 | 20.6 |
| 3.8 | 6.06 | 5.95 | 6.50 | -0.22 | 0.04 | -0.12 | 2.52 | 2.23 | 1.98 | -0.05 | -0.46 | 0.04 | 2.524 | 0.445 | 17.14 | 20.0 |
| 3.9 | 6.24 | 5.62 | 6.62 | -0.24 | 0.10 | -0.14 | 2.54 | 2.37 | 2.04 | -0.12 | -0.28 | -0.17 | 2.524 | 0.459 | 18.15 | 20.1 |
| 4.0 | 6.00 | 5.43 | 6.68 | -0.24 | 0.06 | 0.09 | 2.96 | 2.34 | 2.38 | -0.22 | -0.23 | -0.22 | 2.509 | 0.510 | 20.69 | 20.2 |
| 4.1 | 5.63 | 5.32 | 6.61 | -0.13 | 0.02 | 0.21 | 3.02 | 2.33 | 2.84 | -0.28 | -0.23 | -0.05 | 2.481 | 0.550 | 22.86 | 20.1 |
| 4.2 | 5.26 | 5.22 | 6.28 | -0.09 | 0.06 | 0.19 | 3.04 | 2.42 | 3.32 | -0.23 | -0.32 | 0.14 | 2.439 | 0.600 | 25.54 | 19.9 |
| 4.3 | 4.90 | 4.90 | 5.59 | -0.06 | 0.20 | 0.00 | 2.76 | 2.45 | 3.58 | -0.28 | -0.28 | 0.26 | 2.349 | 0.624 | 27.18 | 19.0 |
| 4.4 | 4.95 | 4.63 | 5.01 | 0.05 | 0.23 | -0.19 | 2.45 | 2.17 | 3.31 | -0.24 | -0.19 | 0.19 | 2.281 | 0.580 | 25.87 | 17.9 |
| 4.5 | 4.97 | 4.62 | 4.67 | 0.05 | 0.27 | -0.26 | 2.39 | 1.80 | 2.96 | -0.17 | -0.07 | 0.01 | 2.244 | 0.531 | 24.21 | 17.0 |
| 4.6 | 4.78 | 4.83 | 4.51 | 0.07 | 0.17 | -0.20 | 2.31 | 1.53 | 2.48 | -0.15 | 0.10 | -0.16 | 2.221 | 0.474 | 22.10 | 16.3 |
| 4.7 | 4.76 | 5.01 | 4.61 | 0.10 | -0.05 | -0.01 | 1.70 | 1.40 | 1.94 | -0.05 | 0.08 | -0.22 | 2.222 | 0.378 | 17.99 | 15.6 |
| 4.8 | 5.36 | 5.29 | 5.01 | 0.06 | -0.09 | 0.10 | 1.35 | 1.19 | 1.53 | 0.04 | -0.06 | -0.10 | 2.304 | 0.294 | 14.31 | 16.3 |
| 4.9 | 5.91 | 5.74 | 5.51 | -0.04 | -0.06 | 0.10 | 1.38 | 1.16 | 1.35 | 0.16 | -0.04 | -0.03 | 2.407 | 0.269 | 13.34 | 17.6 |
| 5.0 | 6.51 | 6.17 | 6.14 | -0.26 | -0.25 | 0.13 | 1.54 | 1.28 | 1.33 | 0.16 | -0.04 | -0.01 | 2.519 | 0.274 | 13.91 | 19.1 |
| 5.1 | 6.91 | 6.65 | 6.77 | -0.49 | -0.44 | 0.21 | 1.99 | 1.54 | 1.65 | 0.00 | -0.28 | 0.04 | 2.624 | 0.329 | 17.00 | 20.7 |
| 5.2 | 7.32 | 6.96 | 7.21 | -0.53 | -0.39 | 0.32 | 2.31 | 2.20 | 2.16 | -0.38 | -0.75 | 0.24 | 2.708 | 0.411 | 21.64 | 22.1 |
| 5.3 | 7.83 | 6.69 | 7.45 | -0.15 | 0.08 | 0.16 | 3.00 | 2.69 | 2.92 | -0.59 | -1.02 | 0.56 | 2.756 | 0.520 | 27.96 | 23.4 |
| 5.4 | 8.07 | 6.61 | 7.12 | 0.00 | 0.43 | -0.15 | 4.04 | 2.73 | 3.50 | -0.40 | -0.92 | 0.63 | 2.766 | 0.619 | 33.87 | 24.2 |
| 5.5 | 7.41 | 6.66 | 6.90 | 0.04 | 0.82 | -0.42 | 5.28 | 2.76 | 3.48 | -0.44 | -0.97 | 0.57 | 2.736 | 0.702 | 39.14 | 24.6 |
| 5.6 | 6.66 | 7.02 | 7.26 | 0.12 | 1.31 | -0.57 | 5.28 | 2.82 | 3.47 | -0.41 | -0.50 | 0.36 | 2.735 | 0.705 | 40.03 | 24.7 |
| 5.7 | 6.59 | 7.47 | 7.80 | 0.30 | 1.34 | -0.65 | 5.87 | 3.26 | 3.85 | -0.42 | 0.10 | 0.23 | 2.808 | 0.771 | 44.54 | 25.9 |
| 5.8 | 5.41 | 7.52 | 8.36 | 0.48 | 0.96 | -0.61 | 6.23 | 3.96 | 4.91 | -0.22 | 0.56 | 0.05 | 2.810 | 0.896 | 52.65 | 27.0 |
| 5.9 | 5.04 | 7.43 | 7.77 | 0.49 | 0.57 | -0.57 | 5.50 | 4.25 | 6.04 | 0.14 | 0.53 | 0.08 | 2.766 | 0.951 | 56.87 | 26.8 |
| 6.0 | 5.39 | 7.80 | 7.67 | 0.25 | 0.45 | -0.74 | 5.36 | 4.49 | 6.32 | 0.33 | 0.34 | 0.08 | 2.807 | 0.961 | 58.42 | 27.2 |
| 6.1 | 5.72 | 8.47 | 7.70 | 0.06 | 0.66 | -0.89 | 5.82 | 5.30 | 7.28 | 0.59 | 0.30 | -0.11 | 2.900 | 1.057 | 65.35 | 29.0 |
| 6.2 | 5.56 | 8.87 | 7.64 | -0.79 | 0.75 | -1.09 | 6.64 | 7.09 | 8.97 | 0.62 | 0.67 | -0.32 | 2.992 | 1.264 | 79.46 | 31.8 |
| 6.3 | 4.98 | 7.53 | 5.36 | -1.07 | 0.48 | -1.14 | 7.23 | 9.19 | 10.92 | -0.50 | 1.03 | -1.11 | 2.902 | 1.570 | 100.25 | 34.1 |
| 6.4 | 4.34 | 5.70 | 2.66 | -0.24 | -0.04 | -0.15 | 7.69 | 9.75 | 10.24 | -0.97 | 1.16 | -1.56 | 2.682 | 1.721 | 111.61 | 34.8 |
| 6.5 | 3.32 | 4.27 | 1.74 | 0.28 | -0.55 | 0.53 | 8.09 | 9.99 | 8.82 | -0.70 | 0.90 | -0.99 | 2.510 | 1.786 | 117.67 | 35.2 |
| 6.6 | 2.13 | 2.41 | 1.50 | 0.39 | -0.72 | 0.53 | 7.56 | 9.89 | 8.17 | -0.24 | 0.38 | -0.38 | 2.323 | 1.839 | 123.01 | 35.5 |
| 6.7 | 2.18 | 1.26 | 1.26 | 0.12 | -0.57 | 0.28 | 6.95 | 8.44 | 7.78 | -0.11 | 0.04 | -0.17 | 2.173 | 1.777 | 120.69 | 34.3 |
| 6.8 | 1.74 | 1.32 | 0.86 | 0.11 | -0.43 | 0.15 | 7.40 | 7.81 | 7.76 | -0.25 | -0.23 | -0.13 | 2.130 | 1.797 | 123.83 | 34.6 |
| 6.9 | 0.75 | 0.87 | -0.05 | 0.25 | -0.06 | 0.10 | 6.94 | 7.57 | 7.33 | -0.17 | -0.42 | -0.07 | 1.977 | 1.841 | 128.72 | 35.5 |
| 7.0 | 0.59 | 0.44 | -0.36 | 0.20 | 0.34 | -0.02 | 6.26 | 7.19 | 6.34 | 0.01 | -0.24 | -0.03 | 1.847 | 1.786 | 126.68 | 34.6 |
| 7.1 | 0.37 | -0.02 | -0.16 | 0.01 | 0.43 | -0.11 | 6.07 | 6.72 | 5.70 | 0.06 | 0.10 | 0.11 | 1.765 | 1.747 | 125.71 | 34.1 |
| 7.2 | 0.11 | -0.34 | 0.06 | -0.10 | 0.32 | -0.57 | 5.53 | 6.08 | 5.56 | -0.09 | 0.31 | 0.03 | 1.684 | 1.700 | 124.08 | 33.4 |
| 7.3 | 0.25 | -0.34 | 0.01 | -0.07 | 0.22 | -0.66 | 5.29 | 5.48 | 5.51 | -0.17 | 0.41 | -0.46 | 1.643 | 1.651 | 122.18 | 32.7 |
| 7.4 | -0.01 | -0.21 | -0.12 | -0.07 | 0.07 | -0.49 | 5.34 | 5.16 | 5.62 | -0.24 | 0.51 | -0.78 | 1.621 | 1.657 | 124.24 | 32.8 |
| 7.5 | -0.44 | -0.35 | -0.81 | 0.05 | -0.10 | -0.17 | 4.96 | 5.03 | 5.65 | -0.35 | 0.49 | -1.02 | 1.534 | 1.698 | 129.10 | 34.0 |
| 7.6 | -0.56 | -0.56 | -1.47 | 0.14 | -0.23 | 0.21 | 4.46 | 4.55 | 5.00 | -0.28 | 0.40 | -0.99 | 1.394 | 1.675 | 129.03 | 34.3 |
| 7.7 | -0.52 | -0.35 | -1.69 | 0.17 | -0.26 | 0.50 | 4.07 | 4.05 | 4.13 | -0.26 | 0.28 | -0.80 | 1.288 | 1.585 | 123.67 | 33.0 |
| 7.8 | -0.53 | -0.10 | -1.51 | 0.23 | -0.24 | 0.60 | 3.88 | 4.03 | 3.33 | -0.23 | 0.22 | -0.49 | 1.245 | 1.505 | 118.97 | 31.9 |
| 7.9 | -0.65 | -0.20 | -1.05 | 0.28 | -0.25 | 0.51 | 3.52 | 4.04 | 2.81 | -0.14 | 0.22 | -0.28 | 1.200 | 1.440 | 115.28 | 30.8 |
| 8.0 | -0.56 | -0.35 | -0.65 | 0.22 | -0.29 | 0.40 | 3.14 | 3.87 | 2.71 | -0.06 | 0.12 | -0.19 | 1.175 | 1.379 | 111.83 | 29.2 |
| 8.1 | -0.45 | -0.44 | -0.54 | 0.19 | -0.22 | 0.29 | 2.88 | 3.63 | 2.68 | -0.08 | 0.09 | -0.19 | 1.146 | 1.338 | 109.81 | 28.2 |
| 8.2 | -0.35 | -0.51 | -0.55 | 0.21 | -0.24 | 0.25 | 2.69 | 3.44 | 2.54 | -0.04 | 0.11 | -0.27 | 1.108 | 1.303 | 108.31 | 27.7 |
| 8.3 | -0.28 | -0.64 | -0.51 | 0.17 | -0.27 | 0.37 | 2.45 | 3.15 | 2.26 | 0.01 | 0.05 | -0.32 | 1.046 | 1.253 | 105.42 | 27.0 |
| 8.4 | -0.13 | -0.61 | -0.35 | 0.09 | -0.23 | 0.47 | 2.23 | 2.81 | 2.05 | 0.02 | -0.04 | -0.17 | 1.006 | 1.174 | 99.93 | 25.3 |
| 8.5 | 0.04 | -0.57 | -0.25 | 0.06 | -0.12 | 0.38 | 2.13 | 2.57 | 1.83 | -0.05 | -0.01 | -0.05 | 0.983 | 1.108 | 95.46 | 23.7 |
| 8.6 | 0.04 | -0.57 | -0.05 | 0.11 | -0.16 | 0.29 | 2.04 | 2.26 | 1.63 | -0.08 | 0.06 | -0.04 | 0.947 | 1.043 | 90.95 | 22.3 |
| 8.7 | 0.12 | -0.42 | 0.14 | 0.13 | -0.21 | 0.25 | 1.79 | 1.90 | 1.49 | -0.04 | 0.01 | -0.05 | 0.914 | 0.943 | 83.17 | 19.8 |
| 8.8 | 0.31 | -0.19 | 0.33 | 0.09 | -0.15 | 0.19 | 1.61 | 1.67 | 1.39 | 0.00 | -0.06 | -0.08 | 0.925 | 0.839 | 74.87 | 16.4 |
| 8.9 | 0.51 | 0.04 | 0.51 | 0.00 | -0.07 | 0.19 | 1.53 | 1.50 | 1.27 | -0.04 | 0.00 | -0.18 | 0.956 | 0.749 | 67.53 | 13.1 |
| 9.0 | 0.58 | 0.22 | 0.75 | 0.04 | -0.12 | 0.29 | 1.49 | 1.40 | 1.22 | -0.16 | 0.08 | -0.22 | 0.996 | 0.688 | 62.75 | 11.0 |
| 9.1 | 0.66 | 0.40 | 0.93 | 0.13 | -0.22 | 0.39 | 1.28 | 1.25 | 1.21 | -0.14 | 0.07 | -0.16 | 1.020 | 0.612 | 56.44 | 9.6 |
| 9.2 | 0.97 | 0.62 | 1.09 | 0.15 | -0.25 | 0.39 | 1.13 | 1.17 | 1.20 | -0.11 | -0.03 | -0.05 | 1.087 | 0.537 | 50.07 | 7.6 |
| 9.3 | 1.23 | 0.81 | 1.30 | 0.15 | -0.23 | 0.35 | 1.17 | 1.10 | 1.19 | -0.09 | -0.06 | -0.05 | 1.165 | 0.494 | 46.55 | 6.4 |
| 9.4 | 1.43 | 1.03 | 1.52 | 0.14 | -0.25 | 0.40 | 1.25 | 1.05 | 1.35 | -0.09 | -0.13 | -0.02 | 1.251 | 0.486 | 46.34 | 6.3 |
| 9.5 | 1.49 | 1.24 | 1.48 | 0.16 | -0.17 | 0.40 | 1.39 | 1.08 | 1.54 | -0.12 | -0.26 | 0.08 | 1.292 | 0.517 | 49.76 | 6.8 |
| 9.6 | 1.47 | 1.37 | 1.36 | 0.21 | 0.01 | 0.32 | 1.38 | 1.13 | 1.47 | -0.08 | -0.23 | 0.14 | 1.290 | 0.513 | 49.92 | 6.6 |
| 9.7 | 1.53 | 1.48 | 1.48 | 0.18 | 0.04 | 0.27 | 1.25 | 1.12 | 1.28 | -0.06 | -0.10 | 0.14 | 1.310 | 0.466 | 45.77 | 5.8 |
| 9.8 | 1.77 | 1.63 | 1.67 | 0.21 | -0.01 | 0.25 | 1.16 | 1.12 | 1.30 | -0.07 | -0.08 | 0.15 | 1.371 | 0.436 | 43.26 | 5.7 |
| 9.9 | 1.98 | 1.75 | 1.75 | 0.23 | 0.01 | 0.21 | 1.25 | 1.13 | 1.31 | -0.04 | -0.07 | 0.18 | 1.419 | 0.433 | 43.50 | 6.1 |
| 10.0 | 2.11 | 1.93 | 1.89 | 0.23 | 0.02 | 0.14 | 1.32 | 1.11 | 1.26 | -0.02 | -0.03 | 0.20 | 1.466 | 0.419 | 42.49 | 6.3 |
| 10.1 | 2.25 | 2.11 | 2.05 | 0.28 | -0.01 | 0.07 | 1.39 | 1.17 | 1.27 | 0.03 | 0.03 | 0.14 | 1.521 | 0.420 | 42.95 | 6.9 |
| 10.2 | 2.37 | 2.28 | 2.26 | 0.21 | -0.09 | 0.05 | 1.47 | 1.23 | 1.29 | 0.12 | 0.02 | 0.07 | 1.575 | 0.422 | 43.59 | 7.5 |
| 10.3 | 2.49 | 2.46 | 2.47 | 0.12 | -0.11 | 0.07 | 1.57 | 1.31 | 1.43 | 0.08 | -0.04 | 0.02 | 1.633 | 0.439 | 45.88 | 8.3 |
| 10.4 | 2.58 | 2.67 | 2.62 | 0.14 | -0.09 | 0.12 | 1.65 | 1.46 | 1.59 | 0.03 | -0.09 | 0.00 | 1.685 | 0.465 | 48.98 | 9.2 |
| 10.5 | 2.73 | 2.78 | 2.68 | 0.15 | -0.05 | 0.14 | 1.73 | 1.70 | 1.78 | 0.04 | -0.09 | 0.00 | 1.727 | 0.503 | 53.49 | 10.2 |
| 10.6 | 2.89 | 2.80 | 2.74 | 0.15 | -0.05 | 0.16 | 1.89 | 1.85 | 1.85 | 0.04 | -0.11 | 0.01 | 1.758 | 0.531 | 57.01 | 10.9 |
| 10.7 | 2.99 | 2.88 | 2.90 | 0.17 | 0.01 | 0.17 | 2.10 | 1.97 | 2.01 | 0.05 | -0.09 | 0.00 | 1.801 | 0.562 | 60.99 | 11.7 |
| 10.8 | 3.09 | 2.93 | 2.96 | 0.13 | -0.03 | 0.22 | 2.30 | 2.17 | 2.24 | 0.07 | -0.04 | 0.01 | 1.835 | 0.610 | 66.73 | 12.7 |
| 10.9 | 3.18 | 2.91 | 2.99 | 0.14 | -0.05 | 0.23 | 2.57 | 2.24 | 2.42 | 0.02 | -0.12 | 0.06 | 1.857 | 0.649 | 71.69 | 13.5 |
| 11.0 | 3.14 | 3.10 | 3.04 | 0.20 | 0.05 | 0.23 | 2.89 | 2.32 | 2.64 | 0.03 | -0.14 | 0.09 | 1.891 | 0.692 | 77.15 | 14.4 |
| 11.1 | 3.06 | 3.25 | 3.02 | 0.22 | 0.09 | 0.24 | 3.16 | 2.63 | 2.90 | 0.07 | -0.02 | 0.10 | 1.919 | 0.755 | 84.92 | 15.6 |
| 11.2 | 2.83 | 3.27 | 2.93 | 0.21 | -0.04 | 0.24 | 3.39 | 2.92 | 3.09 | 0.13 | 0.01 | 0.17 | 1.918 | 0.817 | 92.74 | 16.5 |
| 11.3 | 2.73 | 3.26 | 2.96 | 0.21 | -0.02 | 0.20 | 3.45 | 3.28 | 3.21 | 0.11 | -0.14 | 0.19 | 1.928 | 0.858 | 98.32 | 17.2 |
| 11.4 | 2.66 | 3.10 | 3.12 | 0.27 | 0.11 | 0.18 | 3.66 | 3.57 | 3.54 | 0.21 | -0.13 | 0.21 | 1.951 | 0.920 | 106.25 | 18.3 |
| 11.5 | 2.49 | 3.00 | 2.94 | 0.15 | 0.22 | 0.16 | 3.87 | 3.79 | 4.29 | 0.31 | -0.08 | 0.26 | 1.960 | 1.016 | 118.44 | 19.9 |
| 11.6 | 2.30 | 2.93 | 2.14 | 0.05 | 0.32 | 0.08 | 4.01 | 4.13 | 4.62 | 0.27 | 0.21 | 0.26 | 1.919 | 1.108 | 130.24 | 21.3 |
| 11.7 | 2.00 | 2.55 | 1.54 | 0.03 | -0.09 | 0.08 | 4.19 | 4.62 | 4.38 | 0.24 | 0.43 | 0.22 | 1.854 | 1.186 | 140.60 | 22.4 |
| 11.8 | 1.76 | 2.04 | 1.41 | 0.00 | -0.30 | 0.11 | 4.08 | 4.67 | 4.05 | 0.24 | 0.12 | 0.29 | 1.781 | 1.198 | 143.24 | 22.3 |
| 11.9 | 1.72 | 1.64 | 1.35 | -0.04 | -0.21 | -0.05 | 4.23 | 4.71 | 4.09 | 0.23 | -0.05 | 0.36 | 1.759 | 1.236 | 149.05 | 23.0 |
| 12.0 | 1.31 | 1.32 | 1.07 | -0.07 | -0.12 | -0.14 | 4.32 | 4.60 | 4.00 | 0.17 | -0.09 | 0.22 | 1.690 | 1.275 | 155.03 | 23.7 |
| 12.1 | 1.09 | 1.03 | 1.01 | -0.05 | -0.06 | -0.09 | 4.17 | 4.52 | 3.85 | 0.15 | -0.05 | 0.15 | 1.636 | 1.278 | 156.71 | 23.7 |
| 12.2 | 0.93 | 0.83 | 0.94 | -0.06 | -0.10 | -0.09 | 4.12 | 4.35 | 3.85 | 0.16 | -0.02 | 0.16 | 1.598 | 1.285 | 158.84 | 23.9 |
| 12.3 | 0.77 | 0.71 | 0.79 | -0.10 | -0.09 | -0.14 | 4.03 | 4.26 | 3.85 | 0.13 | -0.09 | 0.13 | 1.561 | 1.296 | 161.57 | 24.2 |
| 12.4 | 0.69 | 0.55 | 0.59 | -0.06 | -0.05 | -0.13 | 3.95 | 4.23 | 3.71 | 0.08 | -0.03 | 0.09 | 1.520 | 1.305 | 163.96 | 24.5 |
| 12.5 | 0.54 | 0.30 | 0.62 | -0.01 | -0.17 | -0.12 | 4.03 | 4.14 | 3.52 | 0.13 | -0.07 | 0.03 | 1.486 | 1.312 | 166.21 | 24.7 |
| 13.0 | 0.04 | -0.21 | 0.08 | -0.14 | 0.03 | -0.01 | 3.27 | 3.53 | 3.59 | -0.01 | -0.08 | 0.10 | 1.310 | 1.322 | 174.15 | 26.0 |
| 13.5 | -0.19 | -0.40 | -0.43 | -0.01 | 0.05 | 0.09 | 3.13 | 2.92 | 2.90 | -0.08 | -0.07 | 0.03 | 1.153 | 1.293 | 176.93 | 26.9 |
| 14.0 | -0.38 | -0.46 | -0.31 | -0.03 | 0.10 | -0.11 | 2.53 | 2.25 | 2.30 | -0.01 | 0.00 | 0.04 | 1.002 | 1.178 | 167.12 | 25.7 |
| 14.5 | -0.36 | -0.28 | -0.11 | 0.06 | -0.04 | 0.08 | 2.20 | 2.01 | 2.08 | -0.01 | -0.01 | 0.04 | 0.966 | 1.088 | 159.83 | 23.5 |
| 15.0 | -0.20 | -0.11 | -0.04 | 0.06 | 0.09 | -0.03 | 1.99 | 1.93 | 2.16 | 0.07 | -0.03 | 0.10 | 0.979 | 1.036 | 157.54 | 21.6 |
| 15.5 | -0.23 | -0.11 | -0.20 | -0.03 | 0.02 | 0.00 | 1.91 | 1.86 | 1.96 | 0.05 | 0.01 | 0.05 | 0.933 | 1.024 | 160.84 | 22.0 |
| 16.0 | -0.34 | -0.16 | -0.31 | -0.01 | 0.02 | -0.01 | 1.70 | 1.76 | 1.81 | 0.00 | 0.00 | -0.01 | 0.868 | 1.012 | 164.04 | 23.1 |
| 16.5 | -0.34 | -0.28 | -0.29 | -0.01 | 0.06 | 0.01 | 1.55 | 1.66 | 1.66 | 0.01 | 0.05 | -0.02 | 0.822 | 0.988 | 165.30 | 23.5 |
| 17.0 | -0.22 | -0.39 | -0.33 | 0.00 | 0.03 | 0.03 | 1.40 | 1.51 | 1.50 | 0.00 | 0.04 | 0.00 | 0.771 | 0.953 | 164.20 | 23.7 |
| 17.5 | -0.29 | -0.35 | -0.32 | -0.03 | 0.00 | 0.00 | 1.32 | 1.26 | 1.42 | 0.00 | 0.05 | 0.05 | 0.725 | 0.920 | 163.24 | 24.2 |
| 18.0 | -0.26 | -0.24 | -0.32 | -0.01 | -0.02 | -0.04 | 1.24 | 1.16 | 1.15 | -0.01 | 0.00 | 0.02 | 0.686 | 0.860 | 156.95 | 23.4 |
| 18.5 | -0.19 | -0.26 | -0.26 | 0.01 | -0.01 | -0.02 | 1.05 | 1.04 | 1.06 | -0.01 | 0.00 | 0.00 | 0.649 | 0.811 | 152.08 | 23.2 |
| 19.0 | -0.21 | -0.20 | -0.22 | 0.03 | 0.00 | 0.00 | 0.93 | 0.91 | 0.92 | 0.02 | -0.01 | -0.01 | 0.605 | 0.759 | 146.24 | 23.3 |
| 19.5 | -0.14 | -0.13 | -0.16 | 0.01 | 0.01 | 0.03 | 0.85 | 0.81 | 0.82 | 0.01 | 0.03 | 0.00 | 0.590 | 0.700 | 138.35 | 21.8 |
| 20.0 | -0.05 | -0.04 | -0.07 | 0.01 | -0.02 | -0.01 | 0.75 | 0.69 | 0.68 | 0.03 | -0.02 | 0.02 | 0.572 | 0.618 | 125.21 | 19.9 |
| 20.5 | 0.04 | 0.09 | 0.08 | -0.02 | -0.02 | 0.00 | 0.68 | 0.64 | 0.62 | 0.03 | -0.01 | 0.01 | 0.598 | 0.537 | 111.61 | 15.8 |
| 21.0 | 0.27 | 0.31 | 0.29 | 0.00 | 0.03 | 0.00 | 0.78 | 0.71 | 0.72 | 0.01 | -0.02 | 0.00 | 0.736 | 0.501 | 106.69 | 9.8 |
| 21.5 | 0.06 | 0.12 | 0.08 | -0.01 | 0.03 | -0.02 | 1.00 | 0.95 | 0.97 | 0.02 | -0.02 | 0.05 | 0.729 | 0.666 | 145.14 | 15.1 |
| 22.0 | -0.09 | -0.03 | -0.09 | -0.03 | 0.03 | -0.01 | 0.79 | 0.86 | 0.83 | -0.01 | 0.03 | 0.00 | 0.616 | 0.671 | 149.56 | 19.6 |
| 22.5 | -0.10 | -0.10 | -0.14 | 0.00 | 0.00 | 0.00 | 0.80 | 0.84 | 0.77 | -0.03 | -0.03 | 0.03 | 0.590 | 0.679 | 154.90 | 21.1 |
| 23.0 | -0.22 | -0.27 | -0.23 | 0.01 | 0.00 | 0.02 | 0.59 | 0.62 | 0.58 | -0.02 | 0.08 | -0.04 | 0.451 | 0.666 | 155.18 | 29.4 |
| 23.5 | -0.11 | -0.11 | -0.10 | -0.01 | 0.00 | 0.01 | 0.32 | 0.32 | 0.32 | -0.01 | 0.00 | 0.00 | 0.340 | 0.472 | 112.38 | 32.6 |
| 24.0 | 0.04 | 0.04 | 0.03 | 0.00 | 0.00 | 0.00 | 0.28 | 0.28 | 0.29 | 0.00 | 0.01 | 0.01 | 0.397 | 0.352 | 85.51 | 23.5 |
| 24.5 | 0.11 | 0.11 | 0.11 | 0.00 | -0.01 | 0.00 | 0.26 | 0.25 | 0.25 | 0.01 | 0.01 | 0.00 | 0.441 | 0.291 | 72.19 | 18.3 |
| 25.0 | 0.17 | 0.18 | 0.18 | 0.00 | 0.00 | -0.01 | 0.25 | 0.25 | 0.25 | 0.00 | 0.00 | 0.00 | 0.490 | 0.255 | 64.50 | 14.2 |

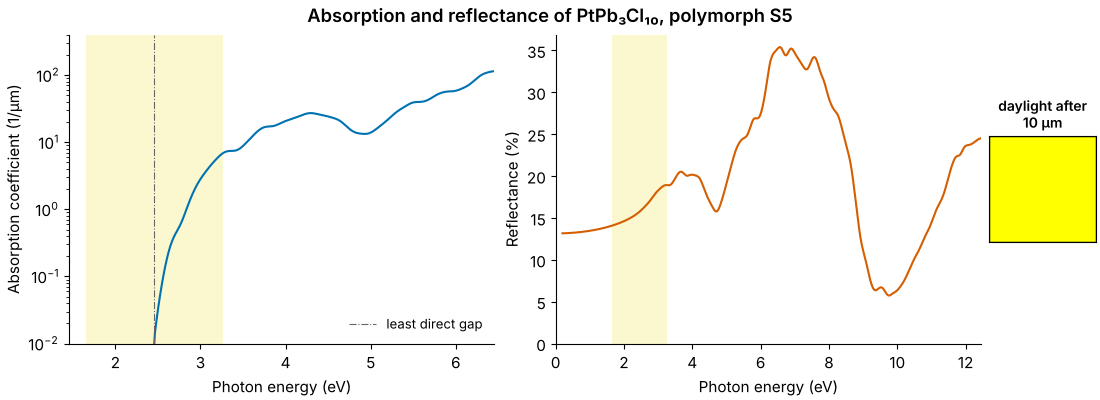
The absorption coefficient of the mean permittivity (left), and the reflectance face on as a mean over polarisations, smoothed by 0.05 eV (middle), moved up by 0.82 eV to HSE06's gap. Yellow marks the visible range. The square is the colour of daylight after 10 µm of the crystal, with no loss to reflection.

Daylight that has passed 10 µm of the crystal has the CIELAB coordinates L* 98, a* -24, b* 101, which is yellow. With no shift it has L* 2, a* 13, b* 3, which is black. Daylight and the eye are the CIE's standards, D65 and the observer of 1931.

These are the most prominent peaks of the mean ε₂ between bands below 12 eV, after smoothing by 0.1 eV. The shares are those of the transitions within 0.25 eV of each, by the shells on which they start and end.

| Energy (eV) | ε₂ | Largest shares |
| --- | --- | --- |
| 4.24 | 2.85 | Cl p → Pt d 51% and Cl p → Cl p 30% |
| 6.42 | 9.00 | Cl p → Pb p 42%, Cl p → Cl p 17% and Cl p → Pt d 13% |

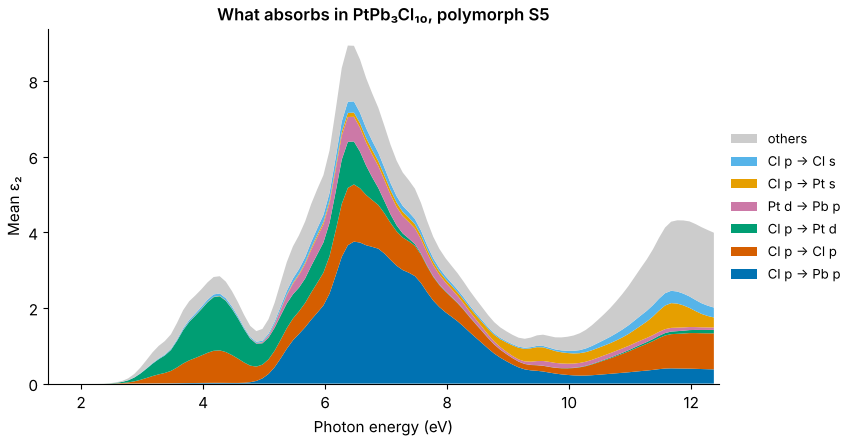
The mean ε₂, moved up by 0.82 eV to HSE06's gap, smoothed by 0.1 eV and split by the shells on which its transitions start and end. The shares are those at the coarser mesh's points, by the states' weights in the atoms' spheres.

#### Energy loss and films

A fast electron loses energy in proportion to −Im(1/ε), which peaks at a plasmon, where ε₁ passes through zero. A peak at which ε₁ stays far from zero comes from transitions between bands, and the main plasmon can lie above the range shown. Local fields, which are left out, move such peaks, and transitions above 30 eV count here only by their static part. The curve is highest near the end of its range, and isn't reliable there, since local fields can damp such a rise strongly and the calculated bands are running out.

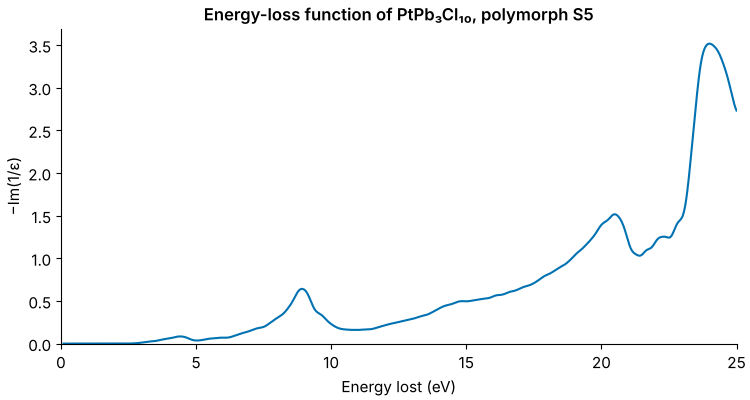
The loss function of the mean permittivity, as fast electrons would see it at small angles, moved up by 0.82 eV to HSE06's gap, smoothed by 0.1 eV.

| Peak (eV) | −Im(1/ε) | ε₁ there | ε₂ there |
| --- | --- | --- | --- |
| 8.92 | 0.64 | 0.39 | 1.42 |
| 20.50 | 1.52 | 0.07 | 0.64 |
| 24.00 | 3.52 | 0.03 | 0.28 |

A free-standing film of thickness d passes the share |(1 − r²) e^(iδ) / (1 − r² e^(2iδ))|² of the light, with r = (√ε − 1)/(√ε + 1) and δ = 2π √ε d/λ. The table gives it in %, for the mean permittivity.

| Wavelength (nm) | 50 nm | 200 nm | 1000 nm |
| --- | --- | --- | --- |
| 193 | 0.2 | 0.0 | 0.0 |
| 248 | 40.0 | 4.2 | 0.0 |
| 355 | 41.6 | 12.3 | 0.0 |
| 405 | 45.0 | 27.1 | 1.7 |
| 486 | 52.1 | 93.4 | 53.0 |
| 589 | 58.5 | 55.2 | 60.3 |
| 656 | 62.4 | 61.0 | 76.2 |
| 1064 | 79.4 | 82.0 | 96.2 |
| 1550 | 88.7 | 59.2 | 77.1 |
| 2500 | 95.3 | 64.7 | 70.0 |

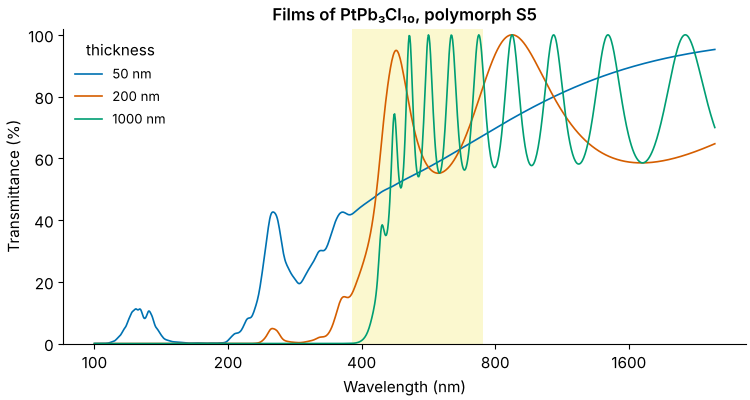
The transmittance of free-standing films of fine grains, with their interference fringes, moved up by 0.82 eV to HSE06's gap. Yellow marks the visible range.

#### Refractive index

Under the gap the principal indices are the roots of the tensor's eigenvalues, and the birefringence is the greatest less the least. The lattice's part, which lowers the index in the infrared, is left out.

| Wavelength (nm) | Least | Middle | Greatest | Mean | Birefringence |
| --- | --- | --- | --- | --- | --- |
| 589 | 2.215 | 2.265 | 2.274 | 2.252 | 0.060 |
| 656 | 2.190 | 2.238 | 2.246 | 2.225 | 0.057 |
| 1064 | 2.135 | 2.180 | 2.187 | 2.167 | 0.052 |
| 1550 | 2.120 | 2.163 | 2.171 | 2.151 | 0.050 |
| 2500 | 2.112 | 2.155 | 2.162 | 2.143 | 0.050 |
| 5000 | 2.109 | 2.151 | 2.158 | 2.139 | 0.049 |

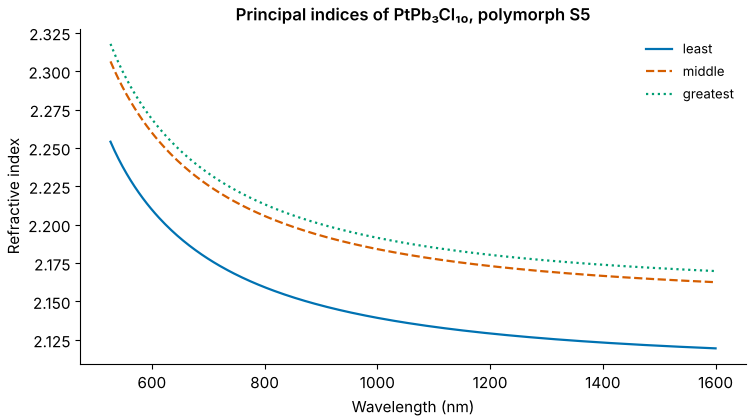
The three principal refractive indices where the crystal doesn't absorb by direct transitions, moved up by 0.82 eV to HSE06's gap. The lattice's part is left out.

Up to 1.84 eV the mean permittivity fits Sellmeier's form n² = 2.8054 + 1.7661 λ²/(λ² − 0.07584), with λ in µm, and misses by 1.1e-04 as a root mean square. From it come the group index, n − λ dn/dλ, and the dispersion of the group velocity, λ³/(2πc²) d²n/dλ². The lattice's part, which turns the dispersion negative in the infrared, is left out.

| Wavelength (nm) | Index | Group index | Dispersion (fs²/mm) |
| --- | --- | --- | --- |
| 1064 | 2.168 | 2.230 | 385 |
| 1550 | 2.152 | 2.179 | 236 |
| 2500 | 2.143 | 2.153 | 138 |

#### Excitons

The band structure's run gave the edges' curvatures along x, y and z, as inverse masses in units of the free electron's: 0.724, 0.021, 0.262 for holes and 3.024, 0.441, 1.092 for electrons. Their means are 0.336 and 1.519, so the reduced mass is μ = 1/(0.336 + 1.519) = 0.539. With the electronic permittivity ε = 4.57, the hydrogen model binds an exciton by 13.606 eV × μ/ε² = 351 meV, at a radius of 0.529 Å × ε/μ = 4.5 Å. That radius is under 8 Å, the least at which the model is trusted here, so the number only says that the exciton is tightly bound.

#### As a solar absorber

A film of thickness d with a mirror behind it absorbs the share 1 − exp(−2αd) of each energy in the standard spectrum AM1.5G (ASTM G173, 1000 W/m²), which gives its short-circuit current J. Its dark current is taken as the emission of a perfect absorber with its gap of 2.4540 eV, without spin–orbit coupling, at 300 K: J₀ = 2πq (kT)³ (x² + 2x + 2) exp(−x)/(h³c²) = 1.50e-35 mA/cm², with q the electron's charge and x the gap over kT. So a weak edge lowers the current, and isn't allowed to raise the open-circuit voltage, V = kT ln(J/J₀ + 1)/q. The efficiency is the greatest power on the diode's curve, J × V × the fill factor, over the sunlight's. All the sunlight above the gap would give 6.8 mA/cm² and 13.4%, which is Shockley and Queisser's limit. Defects, reflection and transport are left out.

| Thickness (nm) | J (mA/cm²) | Share of the light above the gap (%) | V (V) | Fill factor | Efficiency (%) |
| --- | --- | --- | --- | --- | --- |
| 50 | 1.18 | 17 | 2.077 | 0.934 | 2.3 |
| 100 | 1.83 | 27 | 2.089 | 0.934 | 3.6 |
| 200 | 2.56 | 38 | 2.097 | 0.934 | 5.0 |
| 500 | 3.54 | 52 | 2.106 | 0.934 | 7.0 |
| 1000 | 4.27 | 63 | 2.110 | 0.934 | 8.4 |
| 2000 | 4.96 | 73 | 2.114 | 0.935 | 9.8 |
| 5000 | 5.71 | 84 | 2.118 | 0.935 | 11.3 |

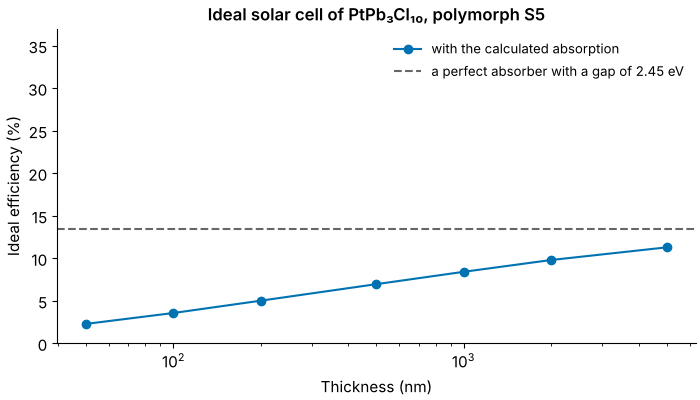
An ideal solar cell's efficiency against the film's thickness, with two passes of the light and a perfect absorber's dark current.

#### Error bars

Each value was found again from the coarser mesh's spectrum, and with the gap raised by its own error bar. Its error bar is the root of the sum of the two changes' squares. That covers the sampling of the Brillouin zone alone. The last column has each value with r²SCAN+rVV10's own gap, and so shows how much it hangs on the functional. Neither covers excitons, local fields or the lattice's motion.

|  | Finer mesh | Coarser mesh | Gap raised by its error bar | ± | With no shift |
| --- | --- | --- | --- | --- | --- |
| Mean electronic permittivity after the shift | 4.571 | 4.568 | 4.567 | 0.005 | 5.060 |
| Least principal permittivity | 4.442 | 4.439 | 4.438 | 0.004 | 4.903 |
| Greatest principal permittivity | 4.652 | 4.649 | 4.648 | 0.005 | 5.156 |
| Mean index at 589 nm | 2.2515 | 2.2504 | 2.2499 | 0.0020 | – |
| Birefringence at 589 nm without local fields | 0.0596 | 0.0595 | 0.0594 | 0.0002 | – |
| Energy at which absorption first reaches 1 per µm (eV) | 2.835 | 2.822 | 2.842 | 0.015 | 2.059 |
| Absorption 0.5 eV above the least direct gap (1/µm) | 2.26 | 2.00 | 2.27 | 0.26 | 1.60 |
| Absorption 1 eV above the least direct gap (1/µm) | 7.93 | 8.07 | 7.95 | 0.14 | 5.94 |
| Ideal solar efficiency of a 500 nm film (%) | 6.96 | 6.97 | 6.87 | 0.10 | 18.12 |
| Ideal solar efficiency of a 2 µm film (%) | 9.80 | 9.54 | 9.67 | 0.30 | 23.19 |
| Solar limit of a perfect absorber with the same gap (%) | 13.45 | 13.45 | 13.29 | 0.16 | 30.16 |
| Reflectance at 589 nm (%) | 14.81 | 14.80 | 14.79 | 0.03 | 18.63 |

The error bar of HSE06's gaps is the 0.0080 eV between its two meshes, and covers the mesh alone.

#### Limits

The shift rests on HSE06. Another hybrid can give another gap, which the error bars don't cover.

The exciton's radius is too small for the hydrogen model, so its binding is only a rough size.

Local fields differ between the axes, so they can change the birefringence by far more than its error bar here. A self-consistent response to a field includes them, and this spectrum doesn't.

Gaussians at a few k-points give the absorption just above the edge as separate bumps, and what they spill under the least direct gap is cut from ε₂ but kept in ε₁. So the onset and any thin film's efficiency are rough.



Further known sources of error: the limited number of empty bands.

## Carrier masses of PtPb3Cl10 (S5)

The bands are VASP's, in r²SCAN, with a Hubbard U where the polymorph has one.

The values are those of state S5, which stands for the polymorph.

### The bands

The cell, in Å, is the one relaxed in r²SCAN+rVV10, with 28 atoms. Tensors below are in its Cartesian frame, directions in square brackets are the nearest short multiples of its vectors, within 8°, and k-points are fractions of its reciprocal vectors.

```
    7.6648    -0.0012    -0.0030
    1.3674     8.4158     0.0013
    0.8833     0.3590    11.6120
```

The density was found in r²SCAN without spin–orbit coupling, in VASP, with plane waves to 500 eV on a 4×3×3 mesh. rVV10, which serves the forces, is left out.

VASP printed these iterations, with the energy, its change and the residuals:

```
       N       E                     dE             d eps       ncg     rms          rms(c)
DAV:   1    -0.590980253681E+03   -0.59098E+03   -0.46782E+00  6489   0.125E+01    0.670E+00
DAV:   2    -0.590880218943E+03    0.10003E+00   -0.50430E-01  9342   0.486E+00    0.247E+00
DAV:   3    -0.590898919685E+03   -0.18701E-01   -0.16462E-01  8361   0.145E+00    0.154E+00
DAV:   4    -0.590900007022E+03   -0.10873E-02   -0.13882E-02  9180   0.505E-01    0.894E-01
DAV:   5    -0.590901225505E+03   -0.12185E-02   -0.52123E-03  8235   0.408E-01    0.256E-01
DAV:   6    -0.590900912890E+03    0.31261E-03   -0.93611E-04  8163   0.212E-01    0.142E-01
DAV:   7    -0.590900951578E+03   -0.38687E-04   -0.25698E-04  5391   0.494E-02    0.137E-01
DAV:   8    -0.590900961165E+03   -0.95874E-05   -0.36373E-05  3600   0.434E-02    0.829E-02
DAV:   9    -0.590900970520E+03   -0.93546E-05   -0.28774E-05  3591   0.370E-02    0.373E-02
DAV:  10    -0.590900970072E+03    0.44796E-06   -0.12704E-05  3591   0.330E-02
   1 F= -.59090097E+03 E0= -.59090097E+03  d E =-.338886E-17
```

Transport needs the bands' slopes within a few kT of each edge, which a uniform mesh smooths over where a valley is narrow. So the levels were found on a 6×6×4 mesh, and its spacing was then halved, up to three times, wherever a band bends sharply near an edge. That gave 195 distinct k-points, 76 of them on the uniform mesh. 23 valence and 4 conduction bands come within 1.2 eV of the edges, and BoltzTraP2 fitted each by a Fourier series that reaches 93 Å in real space. The density, the levels and the fit took 766 s on 60 CPUs (AMD EPYC).

These are the levels in eV that VASP returned at the 160 k-points that come nearest to either edge, with the nearest first. V1 is the highest valence level and C1 the lowest conduction level.

| k | V3 | V2 | V1 | C1 | C2 | C3 |
| --- | --- | --- | --- | --- | --- | --- |
| (0, 0.5, 0) | 0.6682 | 0.7594 | 0.8803 | 2.5251 | 2.8646 | 3.0195 |
| (0.5, 0.5, 0.5) | 0.5978 | 0.6610 | 0.8803 | 2.9730 | 3.0932 | 3.3894 |
| (0, 0.417, 0) | 0.6629 | 0.7614 | 0.8801 | 2.5314 | 2.8650 | 3.0162 |
| (0, 0.417, 0.125) | 0.6662 | 0.7545 | 0.8781 | 2.5502 | 2.8716 | 3.0047 |
| (0, 0.333, 0.125) | 0.6539 | 0.7490 | 0.8769 | 2.5660 | 2.8725 | 2.9910 |
| (0, 0.5, 0.125) | 0.6752 | 0.7554 | 0.8760 | 2.5437 | 2.8698 | 3.0124 |
| (0, 0.333, 0) | 0.6585 | 0.7592 | 0.8757 | 2.5480 | 2.8652 | 3.0057 |
| (0, 0.417, −0.125) | 0.6767 | 0.7595 | 0.8736 | 2.5492 | 2.8682 | 3.0139 |
| (0.083, −0.333, 0) | 0.6735 | 0.7447 | 0.8713 | 2.6007 | 2.8930 | 3.0293 |
| (0.083, −0.333, −0.125) | 0.6550 | 0.7343 | 0.8697 | 2.6331 | 2.9060 | 3.0043 |
| (0, 0.417, 0.25) | 0.6842 | 0.7432 | 0.8694 | 2.6020 | 2.8726 | 2.9906 |
| (0.083, −0.417, 0) | 0.6770 | 0.7510 | 0.8693 | 2.5847 | 2.8953 | 3.0388 |
| (0, 0.333, 0.25) | 0.6713 | 0.7338 | 0.8692 | 2.6158 | 2.8724 | 2.9760 |
| (0.083, 0.417, 0.125) | 0.6913 | 0.7628 | 0.8692 | 2.5855 | 2.9088 | 3.0309 |
| (0.083, 0.5, 0.125) | 0.6981 | 0.7603 | 0.8681 | 2.5805 | 2.9041 | 3.0399 |
| (0.083, −0.25, −0.125) | 0.6658 | 0.7202 | 0.8679 | 2.6513 | 2.9018 | 2.9891 |
| (0.083, 0.5, 0) | 0.6764 | 0.7560 | 0.8675 | 2.5781 | 2.8976 | 3.0420 |
| (0.083, −0.417, 0.125) | 0.6979 | 0.7561 | 0.8673 | 2.5868 | 2.8991 | 3.0422 |
| (0.083, 0.417, 0) | 0.6666 | 0.7632 | 0.8668 | 2.5833 | 2.9002 | 3.0386 |
| (0.083, −0.25, 0) | 0.6806 | 0.7330 | 0.8660 | 2.6205 | 2.8887 | 3.0145 |
| (0, 0.5, 0.25) | 0.6949 | 0.7459 | 0.8659 | 2.5959 | 2.8719 | 2.9993 |
| (0, 0.333, −0.125) | 0.6790 | 0.7600 | 0.8658 | 2.5649 | 2.8659 | 3.0080 |
| (0.083, 0.417, 0.25) | 0.7167 | 0.7518 | 0.8656 | 2.6218 | 2.9258 | 3.0085 |
| (0.333, 0.5, 0.5) | 0.6624 | 0.7260 | 0.8655 | 2.9557 | 3.0611 | 3.3007 |
| (0, 0.25, 0.125) | 0.6610 | 0.7376 | 0.8655 | 2.5859 | 2.8709 | 2.9721 |
| (0.083, −0.333, 0.125) | 0.6936 | 0.7513 | 0.8651 | 2.6025 | 2.8938 | 3.0373 |
| (0.083, 0.333, 0.125) | 0.6805 | 0.7581 | 0.8650 | 2.5996 | 2.9111 | 3.0159 |
| (0.083, −0.417, −0.125) | 0.6591 | 0.7422 | 0.8644 | 2.6181 | 2.9070 | 3.0167 |
| (0.083, 0.5, 0.25) | 0.7174 | 0.7562 | 0.8629 | 2.6178 | 2.9211 | 3.0205 |
| (0.083, 0.333, 0.25) | 0.7116 | 0.7409 | 0.8621 | 2.6337 | 2.9274 | 2.9914 |
| (0, 0.417, −0.25) | 0.6998 | 0.7481 | 0.8620 | 2.5997 | 2.8702 | 3.0022 |
| (0.083, 0.5, −0.125) | 0.6665 | 0.7452 | 0.8606 | 2.6113 | 2.9067 | 3.0247 |
| (0, 0.25, 0) | 0.6691 | 0.7491 | 0.8603 | 2.5692 | 2.8632 | 2.9881 |
| (0.083, 0.333, 0) | 0.6606 | 0.7636 | 0.8603 | 2.5983 | 2.9011 | 3.0279 |
| (0.083, −0.333, −0.25) | 0.6421 | 0.7304 | 0.8603 | 2.6931 | 2.9147 | 2.9760 |
| (0.083, −0.417, 0.25) | 0.7159 | 0.7531 | 0.8595 | 2.6235 | 2.9146 | 3.0266 |
| (0.083, 0.417, 0.375) | 0.7285 | 0.7421 | 0.8587 | 2.6848 | 2.9168 | 2.9957 |
| (0.083, 0.417, −0.125) | 0.6785 | 0.7526 | 0.8587 | 2.6155 | 2.9059 | 3.0274 |
| (0, 0.25, 0.25) | 0.6747 | 0.7220 | 0.8586 | 2.6332 | 2.8711 | 2.9563 |
| (0, 0.417, 0.375) | 0.7049 | 0.7376 | 0.8583 | 2.6755 | 2.8385 | 2.9935 |
| (0.083, −0.25, −0.25) | 0.6604 | 0.7113 | 0.8582 | 2.7084 | 2.9133 | 2.9581 |
| (0.333, 0.333, 0.5) | 0.6393 | 0.7638 | 0.8572 | 2.9488 | 3.0381 | 3.3021 |
| (0.5, 0.333, 0.5) | 0.6162 | 0.7111 | 0.8568 | 2.9627 | 3.0843 | 3.3724 |
| (0, 0.5, 0.375) | 0.7115 | 0.7433 | 0.8558 | 2.6701 | 2.8400 | 3.0003 |
| (0, 0.333, 0.375) | 0.6993 | 0.7229 | 0.8557 | 2.6863 | 2.8387 | 2.9785 |
| (0.083, 0.5, 0.375) | 0.7251 | 0.7531 | 0.8553 | 2.6820 | 2.9175 | 3.0040 |
| (0.083, −0.417, −0.25) | 0.6556 | 0.7428 | 0.8548 | 2.6800 | 2.9138 | 2.9908 |
| (0.083, −0.25, 0.125) | 0.6955 | 0.7428 | 0.8541 | 2.6225 | 2.8871 | 3.0251 |
| (0.167, −0.167, 0) | 0.6703 | 0.7305 | 0.8532 | 2.7582 | 2.9095 | 3.1151 |
| (0.083, 0.333, 0.375) | 0.7173 | 0.7391 | 0.8531 | 2.6938 | 2.9161 | 2.9801 |
| (0.083, −0.333, 0.25) | 0.7106 | 0.7495 | 0.8531 | 2.6375 | 2.9060 | 3.0261 |
| (0.083, −0.167, −0.125) | 0.6841 | 0.7096 | 0.8527 | 2.6676 | 2.8932 | 2.9754 |
| (0, 0.417, −0.375) | 0.7125 | 0.7395 | 0.8524 | 2.6717 | 2.8420 | 2.9989 |
| (0, 0.333, −0.25) | 0.7011 | 0.7501 | 0.8521 | 2.6128 | 2.8668 | 2.9983 |
| (0, 0.5, 0.5) | 0.7196 | 0.7448 | 0.8515 | 2.7287 | 2.7946 | 3.0061 |
| (0.083, 0.417, 0.5) | 0.7149 | 0.7475 | 0.8514 | 2.7530 | 2.8689 | 3.0033 |
| (0.083, 0.5, −0.25) | 0.6851 | 0.7433 | 0.8510 | 2.6732 | 2.9116 | 3.0012 |
| (0, 0.417, 0.5) | 0.7185 | 0.7366 | 0.8509 | 2.7307 | 2.7964 | 3.0009 |
| (0.083, 0.333, −0.125) | 0.6805 | 0.7563 | 0.8501 | 2.6294 | 2.9029 | 3.0228 |
| (0.083, 0.417, −0.25) | 0.7055 | 0.7399 | 0.8497 | 2.6753 | 2.9080 | 3.0064 |
| (0.083, −0.417, 0.375) | 0.7226 | 0.7511 | 0.8495 | 2.6864 | 2.9162 | 3.0059 |
| (0.083, 0.25, 0.125) | 0.6729 | 0.7478 | 0.8493 | 2.6179 | 2.9075 | 2.9978 |
| (0.083, 0.5, 0.5) | 0.7157 | 0.7581 | 0.8480 | 2.7517 | 2.8719 | 3.0077 |
| (0.083, 0.25, 0.25) | 0.7020 | 0.7315 | 0.8473 | 2.6499 | 2.9236 | 2.9731 |
| (0.083, −0.167, 0) | 0.6898 | 0.7270 | 0.8473 | 2.6380 | 2.8819 | 2.9978 |
| (0.083, 0.417, −0.375) | 0.6978 | 0.7473 | 0.8468 | 2.7449 | 2.8741 | 3.0030 |
| (0.083, −0.333, −0.375) | 0.6768 | 0.7376 | 0.8462 | 2.7604 | 2.8811 | 2.9796 |
| (0.167, −0.333, 0) | 0.6966 | 0.7308 | 0.8459 | 2.7305 | 2.9316 | 3.1350 |
| (0.5, 0, 0) | 0.6093 | 0.7278 | 0.8458 | 2.8870 | 3.1172 | 3.2689 |
| (0, 0.25, −0.125) | 0.6868 | 0.7515 | 0.8458 | 2.5858 | 2.8617 | 2.9935 |
| (0.167, 0.333, 0.25) | 0.7279 | 0.7502 | 0.8457 | 2.7256 | 2.9716 | 3.1095 |
| (0.083, 0.5, −0.375) | 0.6938 | 0.7570 | 0.8452 | 2.7450 | 2.8754 | 3.0032 |
| (0.083, −0.417, −0.375) | 0.6836 | 0.7555 | 0.8450 | 2.7509 | 2.8777 | 2.9952 |
| (0.5, 0.5, 0.25) | 0.6577 | 0.6882 | 0.8443 | 2.9635 | 3.1137 | 3.3530 |
| (0, 0.333, 0.5) | 0.7157 | 0.7238 | 0.8440 | 2.7366 | 2.8013 | 2.9863 |
| (0.333, −0.167, 0) | 0.6496 | 0.7242 | 0.8438 | 2.9005 | 3.0497 | 3.2207 |
| (0.083, 0.333, 0.5) | 0.6985 | 0.7475 | 0.8436 | 2.7587 | 2.8695 | 2.9894 |
| (0.167, 0.333, 0.5) | 0.6939 | 0.7703 | 0.8431 | 2.8277 | 2.9797 | 3.0649 |
| (0.167, 0.5, 0.5) | 0.7073 | 0.7735 | 0.8431 | 2.8259 | 3.0115 | 3.0584 |
| (0.083, −0.167, −0.25) | 0.6892 | 0.6937 | 0.8431 | 2.7225 | 2.9066 | 2.9437 |
| (0.167, 0.5, 0.25) | 0.7221 | 0.7703 | 0.8430 | 2.7172 | 2.9738 | 3.1288 |
| (0, 0.333, −0.375) | 0.7081 | 0.7386 | 0.8426 | 2.6805 | 2.8433 | 2.9895 |
| (0.083, −0.417, 0.5) | 0.7106 | 0.7580 | 0.8426 | 2.7547 | 2.8768 | 3.0025 |
| (0.167, −0.167, −0.25) | 0.6649 | 0.7062 | 0.8415 | 2.8509 | 2.9323 | 3.0679 |
| (0, 0.25, 0.375) | 0.6925 | 0.7211 | 0.8415 | 2.6998 | 2.8410 | 2.9569 |
| (0, 0.167, 0.125) | 0.6813 | 0.7253 | 0.8414 | 2.6044 | 2.8660 | 2.9531 |
| (0.083, 0.25, 0) | 0.6619 | 0.7561 | 0.8412 | 2.6176 | 2.8973 | 3.0110 |
| (0.083, 0.333, −0.25) | 0.7067 | 0.7413 | 0.8409 | 2.6863 | 2.9025 | 3.0046 |
| (0.083, −0.333, 0.375) | 0.7193 | 0.7435 | 0.8407 | 2.6971 | 2.9111 | 3.0023 |
| (0.333, 0, 0) | 0.6214 | 0.7400 | 0.8406 | 2.8812 | 3.0513 | 3.2137 |
| (0.083, −0.25, −0.375) | 0.6909 | 0.7110 | 0.8397 | 2.7711 | 2.8859 | 2.9579 |
| (0.083, 0.333, −0.375) | 0.6985 | 0.7425 | 0.8388 | 2.7515 | 2.8734 | 2.9941 |
| (0.167, 0.333, 0) | 0.6655 | 0.7529 | 0.8382 | 2.7239 | 2.9516 | 3.1303 |
| (0.167, −0.333, −0.25) | 0.6448 | 0.7458 | 0.8369 | 2.8319 | 2.9709 | 3.0647 |
| (0.083, −0.333, 0.5) | 0.7107 | 0.7416 | 0.8367 | 2.7615 | 2.8818 | 2.9891 |
| (0.083, −0.25, 0.25) | 0.7042 | 0.7478 | 0.8367 | 2.6558 | 2.8956 | 3.0181 |
| (0, 0.167, 0.25) | 0.6855 | 0.7148 | 0.8361 | 2.6499 | 2.8684 | 2.9368 |
| (0.167, 0.5, 0) | 0.6944 | 0.7490 | 0.8346 | 2.7104 | 2.9477 | 3.1424 |
| (0.083, 0.25, 0.375) | 0.6950 | 0.7471 | 0.8344 | 2.7068 | 2.9171 | 2.9583 |
| (0.333, 0.5, 0.25) | 0.6816 | 0.7336 | 0.8343 | 2.9297 | 3.0287 | 3.3057 |
| (0.167, −0.333, 0.25) | 0.7323 | 0.7437 | 0.8341 | 2.7382 | 2.9482 | 3.1389 |
| (0.167, 0.333, −0.25) | 0.6904 | 0.7370 | 0.8328 | 2.8207 | 2.9728 | 3.0757 |
| (0, 0.167, 0) | 0.6870 | 0.7372 | 0.8318 | 2.5886 | 2.8588 | 2.9675 |
| (0.333, 0.333, −0.25) | 0.6779 | 0.7199 | 0.8306 | 2.9449 | 3.1185 | 3.2042 |
| (0.5, 0.333, 0.25) | 0.6726 | 0.7231 | 0.8301 | 2.9442 | 3.1177 | 3.3379 |
| (0.083, −0.167, 0.125) | 0.6956 | 0.7417 | 0.8297 | 2.6404 | 2.8795 | 3.0080 |
| (0, 0.25, −0.25) | 0.7013 | 0.7457 | 0.8293 | 2.6314 | 2.8614 | 2.9861 |
| (0.083, 0.25, −0.125) | 0.6766 | 0.7509 | 0.8285 | 2.6483 | 2.8963 | 3.0100 |
| (0.333, −0.333, 0.5) | 0.6886 | 0.7257 | 0.8265 | 2.9537 | 3.0586 | 3.2700 |
| (0.167, 0.5, −0.25) | 0.6699 | 0.7603 | 0.8264 | 2.8142 | 2.9890 | 3.0668 |
| (0.333, 0.5, −0.25) | 0.6653 | 0.7388 | 0.8264 | 2.9538 | 3.1425 | 3.1985 |
| (0.333, −0.167, −0.25) | 0.6624 | 0.7308 | 0.8258 | 2.9168 | 3.1297 | 3.1606 |
| (0.083, −0.083, −0.125) | 0.6853 | 0.7200 | 0.8245 | 2.6786 | 2.8828 | 2.9680 |
| (0.333, 0.333, 0.25) | 0.6652 | 0.7732 | 0.8243 | 2.9151 | 3.0298 | 3.3021 |
| (0, 0.25, 0.5) | 0.6953 | 0.7355 | 0.8243 | 2.7458 | 2.8083 | 2.9648 |
| (0.083, 0.167, 0.25) | 0.6933 | 0.7220 | 0.8240 | 2.6663 | 2.9113 | 2.9622 |
| (0.083, 0.167, 0.125) | 0.6729 | 0.7372 | 0.8234 | 2.6353 | 2.8971 | 2.9834 |
| (0.5, 0.333, −0.25) | 0.6371 | 0.7093 | 0.8233 | 2.9527 | 3.1021 | 3.3412 |
| (0.083, −0.25, 0.5) | 0.7097 | 0.7275 | 0.8233 | 2.7712 | 2.8850 | 2.9706 |
| (0.083, −0.25, 0.375) | 0.7055 | 0.7460 | 0.8224 | 2.7119 | 2.9021 | 2.9939 |
| (0, 0.25, −0.375) | 0.7001 | 0.7409 | 0.8201 | 2.6948 | 2.8432 | 2.9734 |
| (0.083, 0.25, −0.25) | 0.6956 | 0.7376 | 0.8191 | 2.7029 | 2.8947 | 2.9944 |
| (0.167, −0.333, 0.5) | 0.7074 | 0.7683 | 0.8174 | 2.8405 | 2.9892 | 3.0705 |
| (0.333, 0, 0.25) | 0.6730 | 0.7433 | 0.8168 | 2.8938 | 3.0032 | 3.2580 |
| (0.083, −0.083, −0.25) | 0.6848 | 0.7109 | 0.8168 | 2.7327 | 2.8936 | 2.9410 |
| (0.083, −0.083, 0) | 0.6851 | 0.7388 | 0.8161 | 2.6491 | 2.8752 | 2.9848 |
| (0, 0.167, 0.375) | 0.6755 | 0.7345 | 0.8157 | 2.7131 | 2.8453 | 2.9338 |
| (0.167, 0.167, 0.25) | 0.7009 | 0.7236 | 0.8154 | 2.7516 | 2.9325 | 3.1015 |
| (0.167, −0.167, 0.25) | 0.6870 | 0.7570 | 0.8145 | 2.7670 | 2.9155 | 3.1240 |
| (0.5, 0.167, 0) | 0.6542 | 0.7248 | 0.8142 | 2.9020 | 3.1322 | 3.2756 |
| (0, 0.167, −0.125) | 0.6958 | 0.7406 | 0.8134 | 2.6053 | 2.8564 | 2.9730 |
| (0.5, 0, 0.25) | 0.6696 | 0.7319 | 0.8130 | 2.8986 | 3.0898 | 3.2995 |
| (0.083, 0.167, 0) | 0.6658 | 0.7474 | 0.8121 | 2.6354 | 2.8884 | 2.9937 |
| (0.333, −0.333, −0.25) | 0.6558 | 0.7530 | 0.8098 | 2.9434 | 3.1471 | 3.1783 |
| (0, 0.083, 0.125) | 0.6917 | 0.7198 | 0.8096 | 2.6174 | 2.8590 | 2.9414 |
| (0.083, 0.167, 0.375) | 0.6752 | 0.7476 | 0.8089 | 2.7209 | 2.9191 | 2.9362 |
| (0.333, 0.167, 0.5) | 0.6088 | 0.7874 | 0.8087 | 2.9289 | 3.0220 | 3.2723 |
| (0, 0.083, 0.25) | 0.6922 | 0.7076 | 0.8078 | 2.6622 | 2.8627 | 2.9267 |
| (0.5, 0.167, 0.25) | 0.7086 | 0.7416 | 0.8076 | 2.9154 | 3.1010 | 3.3130 |
| (0.333, 0, −0.25) | 0.6756 | 0.7333 | 0.8074 | 2.8966 | 3.1180 | 3.1591 |
| (0.083, −0.167, 0.25) | 0.6951 | 0.7525 | 0.8068 | 2.6731 | 2.8854 | 3.0035 |
| (0, 0.083, 0) | 0.6908 | 0.7359 | 0.7976 | 2.6016 | 2.8537 | 2.9513 |
| (0.167, 0, 0) | 0.6605 | 0.7576 | 0.8039 | 2.7641 | 2.8983 | 3.1047 |
| (0.333, 0.333, 0) | 0.6898 | 0.7312 | 0.8012 | 2.9168 | 3.0808 | 3.2300 |
| (0.333, −0.167, 0.25) | 0.6744 | 0.7465 | 0.8011 | 2.9106 | 3.0088 | 3.2574 |
| (0.083, 0.083, 0.25) | 0.6881 | 0.7112 | 0.8010 | 2.6793 | 2.8947 | 2.9624 |
| (0.083, 0.167, −0.125) | 0.6663 | 0.7425 | 0.7998 | 2.6662 | 2.8869 | 2.9926 |
| (0, 0, 0) | 0.6763 | 0.7440 | 0.7778 | 2.6061 | 2.8515 | 2.9453 |
| (0.167, 0.167, 0) | 0.6599 | 0.7465 | 0.7988 | 2.7502 | 2.9228 | 3.1113 |
| (0.333, 0.167, −0.25) | 0.6648 | 0.7343 | 0.7982 | 2.9132 | 3.1119 | 3.1828 |
| (0.167, 0.167, −0.25) | 0.6856 | 0.7137 | 0.7980 | 2.8439 | 2.9331 | 3.0776 |
| (0.333, −0.333, 0.25) | 0.6969 | 0.7412 | 0.7974 | 2.9337 | 3.0140 | 3.2853 |
| (0, 0.167, −0.25) | 0.6975 | 0.7369 | 0.7971 | 2.6501 | 2.8556 | 2.9672 |
| (0.167, −0.167, 0.5) | 0.7004 | 0.7364 | 0.7964 | 2.8598 | 2.9382 | 3.0822 |
| (0.167, 0, −0.25) | 0.6859 | 0.7297 | 0.7963 | 2.8560 | 2.9113 | 3.0726 |
| (0.083, 0.083, 0.125) | 0.6690 | 0.7362 | 0.7958 | 2.6480 | 2.8840 | 2.9773 |
| (0.083, 0.167, −0.25) | 0.6725 | 0.7257 | 0.7946 | 2.7201 | 2.8863 | 2.9782 |
| (0.083, −0.083, 0.125) | 0.6866 | 0.7542 | 0.7943 | 2.6515 | 2.8744 | 2.9913 |
| (0.083, −0.167, 0.375) | 0.6896 | 0.7517 | 0.7938 | 2.7268 | 2.8923 | 2.9813 |
| (0, 0.167, 0.5) | 0.6742 | 0.7484 | 0.7929 | 2.7563 | 2.8163 | 2.9410 |

BoltzTraP2 returned 0.8804 eV for the valence band's top and 2.5252 eV for the conduction band's bottom. Their difference is a gap of 1.645 eV, against 1.632 eV in the run that relaxed the cell, which had rVV10 and other settings. A semilocal gap is too narrow, and a hybrid functional widens it by mixing in exact exchange. In separate runs in our DFT code, the dielectric-dependent hybrid of r²SCAN made this state's gap 1.434 eV wider than r²SCAN did, so for transport the two sides were moved that much further apart. That matters only for carriers that heat excites across it, and leaves the masses as they are.

A series can swing between its points, so 28 further k-points beside the edges were calculated and kept out of the fit:

| k | V1 calculated | V1 fitted | C1 calculated | C1 fitted |
| --- | --- | --- | --- | --- |
| (−0.005, 0.007, 0.018) | 0.7788 | 0.7786 | 2.6067 | 2.6067 |
| (0.026, −0.019, 0.013) | 0.7798 | 0.7796 | 2.6104 | 2.6102 |
| (0.016, 0.047, −0.048) | 0.7799 | 0.7804 | 2.6101 | 2.6100 |
| (0.068, −0.038, −0.088) | 0.8021 | 0.8014 | 2.6534 | 2.6528 |
| (−0.005, 0.174, 0.018) | 0.8378 | 0.8378 | 2.5877 | 2.5877 |
| (0.026, 0.148, 0.013) | 0.8195 | 0.8194 | 2.5964 | 2.5964 |
| (0.016, 0.214, −0.048) | 0.8401 | 0.8401 | 2.5835 | 2.5835 |
| (0.068, 0.129, −0.088) | 0.7923 | 0.7917 | 2.6440 | 2.6435 |
| (−0.005, 0.341, 0.018) | 0.8774 | 0.8774 | 2.5472 | 2.5471 |
| (0.026, 0.315, 0.013) | 0.8706 | 0.8705 | 2.5573 | 2.5573 |
| (0.016, 0.381, −0.048) | 0.8756 | 0.8756 | 2.5432 | 2.5430 |
| (0.068, 0.295, −0.088) | 0.8490 | 0.8488 | 2.6079 | 2.6076 |
| (−0.005, 0.341, 0.268) | 0.8678 | 0.8678 | 2.6256 | 2.6252 |
| (0.026, 0.315, 0.263) | 0.8657 | 0.8656 | 2.6211 | 2.6212 |
| (0.016, 0.381, 0.202) | 0.8741 | 0.8742 | 2.5814 | 2.5822 |
| (0.068, 0.295, 0.162) | 0.8628 | 0.8629 | 2.6023 | 2.6027 |
| (−0.005, −0.493, 0.018) | 0.8801 | 0.8801 | 2.5259 | 2.5258 |
| (0.026, 0.481, 0.013) | 0.8791 | 0.8790 | 2.5306 | 2.5305 |
| (0.016, −0.453, −0.048) | 0.8795 | 0.8795 | 2.5334 | 2.5332 |
| (0.068, 0.462, −0.088) | 0.8667 | 0.8668 | 2.5801 | 2.5799 |
| (−0.005, −0.493, 0.268) | 0.8636 | 0.8636 | 2.6073 | 2.6068 |
| (0.026, 0.481, 0.263) | 0.8668 | 0.8669 | 2.5992 | 2.5990 |
| (0.016, −0.453, 0.202) | 0.8692 | 0.8692 | 2.5713 | 2.5720 |
| (0.068, 0.462, 0.162) | 0.8708 | 0.8709 | 2.5760 | 2.5764 |
| (0.495, −0.493, −0.482) | 0.8801 | 0.8802 | 2.9729 | 2.9729 |
| (−0.474, 0.481, −0.487) | 0.8792 | 0.8798 | 2.9726 | 2.9731 |
| (−0.484, −0.453, 0.452) | 0.8770 | 0.8792 | 2.9725 | 2.9725 |
| (−0.432, 0.462, 0.412) | 0.8703 | 0.8732 | 2.9696 | 2.9705 |

Over all the bands, weighted by how near each level is to its edge, the root mean square miss is 1.3 meV. The series doesn't overshoot the calculated edges.

### Valleys and band edges

A valley is a minimum of a band's distance from the gap. Minima with a barrier of under 15 meV between them count as one valley, which is placed at a point of symmetry if it holds one, and its depth is that of its lowest point. These lie within 0.3 eV of their edge. Copies are those that symmetry makes, less any that are joined in that way, and more copies or bands hold more carriers at the same energy.

| Carriers | k | Depth (eV) | Copies | Bands |
| --- | --- | --- | --- | --- |
| holes | (0, 0.5, 0) | 0.000 | 1 | 1 |
| holes | (0.5, 0.5, 0.5) | 0.000 | 1 | 1 |
| holes | (0.292, 0.208, 0.444) | 0.087 | 2 | 1 |
| holes | (0.188, −0.354, 0.278) | 0.145 | 2 | 1 |
| holes | (0.083, 0.354, −0.417) | 0.209 | 2 | 1 |
| holes | (0.5, 0, 0.5) | 0.224 | 1 | 1 |
| holes | (0.5, 0.333, 0.028) | 0.246 | 2 | 1 |
| electrons | (0, 0.5, 0) | 0.000 | 1 | 1 |
| electrons | (0, 0.5, 0.5) | 0.269 | 1 | 1 |

The highest valence band is 0.13 eV wide among the calculated points, and the lowest conduction band 0.45 eV.

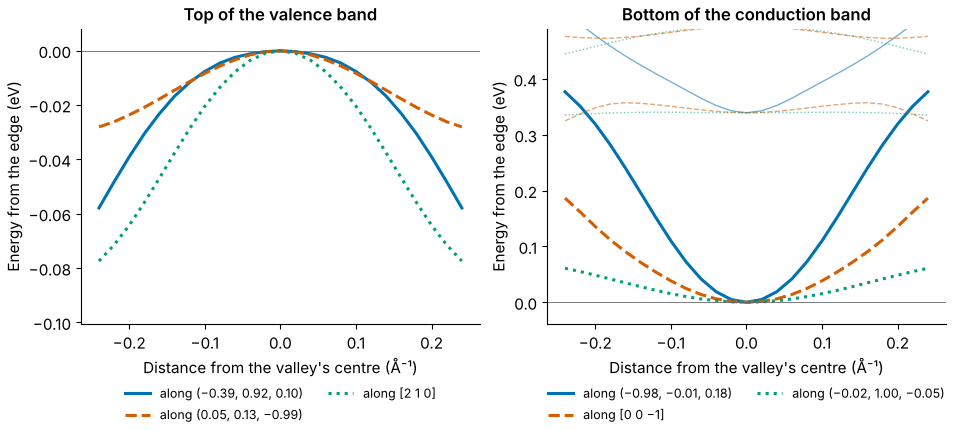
The interpolated bands of PtPb3Cl10 (S5) near each edge, in r²SCAN, along the three principal axes of that side's conductivity. Thick lines are the band at the edge, and thin ones any of the next three that come into view. The two panels have their own scales.

The band at the holes' edge, in eV from that edge, through k = (0, 0.5, 0):

| Distance (Å⁻¹) | Along (−0.39, 0.92, 0.10) | Along (0.05, 0.13, −0.99) | Along [2 1 0] |
| --- | --- | --- | --- |
| −0.24 | −0.0579 | −0.0281 | −0.0774 |
| −0.22 | −0.0483 | −0.0262 | −0.0715 |
| −0.20 | −0.0391 | −0.0237 | −0.0643 |
| −0.18 | −0.0306 | −0.0209 | −0.0559 |
| −0.16 | −0.0232 | −0.0178 | −0.0469 |
| −0.14 | −0.0168 | −0.0146 | −0.0377 |
| −0.12 | −0.0117 | −0.0114 | −0.0287 |
| −0.10 | −0.0077 | −0.0084 | −0.0205 |
| −0.08 | −0.0046 | −0.0057 | −0.0135 |
| −0.06 | −0.0025 | −0.0034 | −0.0078 |
| −0.04 | −0.0012 | −0.0016 | −0.0036 |
| −0.02 | −0.0004 | −0.0005 | −0.0010 |
| 0.00 | −0.0001 | −0.0001 | −0.0001 |
| 0.02 | −0.0004 | −0.0005 | −0.0010 |
| 0.04 | −0.0012 | −0.0016 | −0.0036 |
| 0.06 | −0.0025 | −0.0034 | −0.0078 |
| 0.08 | −0.0046 | −0.0057 | −0.0135 |
| 0.10 | −0.0077 | −0.0084 | −0.0205 |
| 0.12 | −0.0117 | −0.0114 | −0.0287 |
| 0.14 | −0.0168 | −0.0146 | −0.0377 |
| 0.16 | −0.0232 | −0.0178 | −0.0469 |
| 0.18 | −0.0306 | −0.0209 | −0.0559 |
| 0.20 | −0.0391 | −0.0237 | −0.0643 |
| 0.22 | −0.0483 | −0.0262 | −0.0715 |
| 0.24 | −0.0579 | −0.0281 | −0.0774 |

Its rise is its mean move away from the gap at ±0.04 Å⁻¹, and a parabola has m/mₑ = 3.81 eV Å² × k² over that rise. These masses are the fitted series' at this one point, and the next section's average over all the warm carriers. A rise that is smaller than the fit's miss of 1.3 meV gives only a rough one.

| Along | Rise (meV) | Mass (mₑ) |
| --- | --- | --- |
| (−0.39, 0.92, 0.10) | 1.10 | 5.5 |
| (0.05, 0.13, −0.99) | 1.50 | 4.1 |
| [2 1 0] | 3.50 | 1.7 |

The band at the electrons' edge, in eV from that edge, through k = (0, 0.5, 0):

| Distance (Å⁻¹) | Along (−0.98, −0.01, 0.18) | Along [0 0 −1] | Along (−0.02, 1.00, −0.05) |
| --- | --- | --- | --- |
| −0.24 | 0.3770 | 0.1865 | 0.0609 |
| −0.22 | 0.3512 | 0.1617 | 0.0549 |
| −0.20 | 0.3192 | 0.1357 | 0.0484 |
| −0.18 | 0.2818 | 0.1116 | 0.0416 |
| −0.16 | 0.2402 | 0.0904 | 0.0347 |
| −0.14 | 0.1962 | 0.0714 | 0.0278 |
| −0.12 | 0.1520 | 0.0541 | 0.0213 |
| −0.10 | 0.1100 | 0.0383 | 0.0153 |
| −0.08 | 0.0725 | 0.0247 | 0.0101 |
| −0.06 | 0.0416 | 0.0138 | 0.0058 |
| −0.04 | 0.0187 | 0.0060 | 0.0026 |
| −0.02 | 0.0047 | 0.0014 | 0.0006 |
| 0.00 | −0.0001 | −0.0001 | −0.0001 |
| 0.02 | 0.0047 | 0.0014 | 0.0006 |
| 0.04 | 0.0187 | 0.0060 | 0.0026 |
| 0.06 | 0.0416 | 0.0138 | 0.0058 |
| 0.08 | 0.0725 | 0.0247 | 0.0101 |
| 0.10 | 0.1100 | 0.0383 | 0.0153 |
| 0.12 | 0.1520 | 0.0541 | 0.0213 |
| 0.14 | 0.1962 | 0.0714 | 0.0278 |
| 0.16 | 0.2402 | 0.0904 | 0.0347 |
| 0.18 | 0.2818 | 0.1116 | 0.0416 |
| 0.20 | 0.3192 | 0.1357 | 0.0484 |
| 0.22 | 0.3512 | 0.1617 | 0.0549 |
| 0.24 | 0.3770 | 0.1865 | 0.0609 |

Its rises and masses are found in the same way.

| Along | Rise (meV) | Mass (mₑ) |
| --- | --- | --- |
| (−0.98, −0.01, 0.18) | 18.80 | 0.32 |
| [0 0 −1] | 6.10 | 1.0 |
| (−0.02, 1.00, −0.05) | 2.70 | 2.3 |

### Effective masses

The mass that counts for conduction averages over every valley and band that the carriers occupy. With one time τ between collisions, σ = ne²τ/m, so the calculated σ/τ and n give the tensor 1/m without any knowledge of τ.

For holes at 300 K, BoltzTraP2 returned these densities and conductivities, with σ/τ in 10¹⁶ S/(m s):

| Fermi level into the band (eV) | Holes per cm³ | xx | xy | xz | yy | yz | zz |
| --- | --- | --- | --- | --- | --- | --- | --- |
| −0.270 | 1.31×10¹⁶ | 0.0059 | −0.0017 | −0.0003 | 0.0093 | 0.0001 | 0.0074 |
| −0.250 | 2.85×10¹⁶ | 0.0128 | −0.0037 | −0.0007 | 0.0201 | 0.0003 | 0.0162 |
| −0.230 | 6.17×10¹⁶ | 0.0278 | −0.0080 | −0.0014 | 0.0435 | 0.0007 | 0.0350 |
| −0.210 | 1.34×10¹⁷ | 0.0602 | −0.0174 | −0.0031 | 0.0944 | 0.0015 | 0.0760 |
| −0.190 | 2.90×10¹⁷ | 0.1304 | −0.0377 | −0.0068 | 0.2046 | 0.0033 | 0.1647 |
| −0.170 | 6.29×10¹⁷ | 0.2826 | −0.0817 | −0.0146 | 0.4434 | 0.0071 | 0.3568 |
| −0.150 | 1.36×10¹⁸ | 0.6120 | −0.1769 | −0.0317 | 0.9604 | 0.0154 | 0.7728 |
| −0.130 | 2.95×10¹⁸ | 1.3238 | −0.3827 | −0.0685 | 2.0785 | 0.0330 | 1.6724 |
| −0.110 | 6.37×10¹⁸ | 2.8559 | −0.8260 | −0.1475 | 4.4904 | 0.0703 | 3.6117 |
| −0.090 | 1.37×10¹⁹ | 6.1275 | −1.7745 | −0.3152 | 9.6637 | 0.1463 | 7.7672 |
| −0.070 | 2.94×10¹⁹ | 12.9966 | −3.7734 | −0.6626 | 20.6280 | 0.2904 | 16.5552 |
| −0.050 | 6.21×10¹⁹ | 26.9240 | −7.8577 | −1.3469 | 43.2959 | 0.5147 | 34.6447 |

Between those rows, the 1.0×10¹⁷ holes per cm³ of a net doping of 10¹⁷ have this σ/τ, in the same unit:

```
    0.044975    -0.012997    -0.002329
   -0.012997     0.070544     0.001133
   -0.002329     0.001133     0.056770
```

Dividing by ne²/mₑ = 0.2818, also in that unit, gives 1/m in 1/mₑ:

```
    0.15960    -0.04612    -0.00827
   -0.04612     0.25034     0.00402
   -0.00827     0.00402     0.20146
```

Its principal masses are 3.7 along (−0.39, 0.92, 0.10), 5.0 along (−0.05, −0.13, 0.99) and 7.2 along [2 1 0]. The conductivity mass of grains side by side is their harmonic mean, 4.91 mₑ. The Fermi level lies 0.218 eV from the edge, inside the gap, where one parabolic band of free electrons would hold 5.56×10¹⁵ per cm³. The density-of-states mass is therefore (1.00×10¹⁷/5.56×10¹⁵)^(2/3) = 6.86 mₑ.

With four different tenths of the k-points left out of the fit, though never the two at the edges, the conductivity mass is 5.151, 4.911, 4.902 and 4.942. Its largest change, 0.24 mₑ, is taken as the error from the sampling.

For electrons at 300 K, BoltzTraP2 returned these densities and conductivities, with σ/τ in 10¹⁶ S/(m s):

| Fermi level into the band (eV) | Electrons per cm³ | xx | xy | xz | yy | yz | zz |
| --- | --- | --- | --- | --- | --- | --- | --- |
| −0.200 | 1.16×10¹⁶ | 0.0896 | 0.0014 | −0.0111 | 0.0076 | 0.0008 | 0.0311 |
| −0.180 | 2.51×10¹⁶ | 0.1943 | 0.0031 | −0.0241 | 0.0164 | 0.0018 | 0.0673 |
| −0.160 | 5.44×10¹⁶ | 0.4211 | 0.0066 | −0.0523 | 0.0356 | 0.0039 | 0.1458 |
| −0.140 | 1.18×10¹⁷ | 0.9121 | 0.0143 | −0.1132 | 0.0770 | 0.0084 | 0.3159 |
| −0.120 | 2.55×10¹⁷ | 1.9739 | 0.0310 | −0.2451 | 0.1665 | 0.0182 | 0.6835 |
| −0.100 | 5.51×10¹⁷ | 4.2628 | 0.0669 | −0.5293 | 0.3591 | 0.0394 | 1.4760 |
| −0.080 | 1.19×10¹⁸ | 9.1675 | 0.1436 | −1.1385 | 0.7700 | 0.0849 | 3.1737 |
| −0.060 | 2.53×10¹⁸ | 19.5429 | 0.3045 | −2.4279 | 1.6311 | 0.1814 | 6.7629 |
| −0.040 | 5.31×10¹⁸ | 40.9366 | 0.6315 | −5.0901 | 3.3724 | 0.3817 | 14.1554 |
| −0.020 | 1.08×10¹⁹ | 83.0201 | 1.2549 | −10.3399 | 6.6660 | 0.7807 | 28.6641 |
| 0.000 | 2.09×10¹⁹ | 159.7660 | 2.3243 | −19.9564 | 12.2388 | 1.5229 | 55.0113 |
| +0.020 | 3.79×10¹⁹ | 286.3430 | 3.9004 | −35.9273 | 20.2880 | 2.7774 | 98.1662 |
| +0.040 | 6.37×10¹⁹ | 473.8090 | 5.8279 | −59.7850 | 29.8870 | 4.6750 | 161.4700 |
| +0.060 | 9.94×10¹⁹ | 725.6360 | 7.7389 | −92.0670 | 39.1707 | 7.2450 | 245.5500 |

Between those rows, the 1.0×10¹⁷ electrons per cm³ of a net doping of 10¹⁷ have this σ/τ, in the same unit:

```
    0.7738     0.0122    -0.0961
    0.0122     0.0653     0.0072
   -0.0961     0.0072     0.2680
```

Dividing by ne²/mₑ = 0.2818, also in that unit, gives 1/m in 1/mₑ:

```
    2.746     0.043    -0.341
    0.043     0.232     0.025
   -0.341     0.025     0.951
```

Its principal masses are 0.36 along (0.98, 0.01, −0.18), 1.1 along [0 0 1] and 4.4 along (−0.02, 1.00, −0.05). The conductivity mass of grains side by side is their harmonic mean, 0.764 mₑ. The Fermi level lies 0.144 eV from the edge, inside the gap, where one parabolic band of free electrons would hold 9.45×10¹⁶ per cm³. The density-of-states mass is therefore (1.00×10¹⁷/9.45×10¹⁶)^(2/3) = 1.04 mₑ.

With four different tenths of the k-points left out of the fit, though never the two at the edges, the conductivity mass is 0.7627, 0.7641, 0.7639 and 0.7634. Its largest change, 9.5×10⁻⁴ mₑ, is taken as the error from the sampling. BoltzTraP2's four fits and sums, for both carriers, took 18 s on 4 CPUs (Intel Xeon @ 2.80GHz).

Hotter carriers reach further from the edge, where a band is no longer a parabola and other valleys begin:

| Carriers | T (K) | Lightest | Middle | Heaviest | Conductivity mass | Density-of-states mass |
| --- | --- | --- | --- | --- | --- | --- |
| holes | 300 | 3.70 | 4.97 | 7.16 | 4.91 | 6.86 |
| holes | 600 | 6.79 | 8.31 | 12.5 | 8.63 | 6.61 |
| holes | 900 | 10.4 | 11.6 | 16.5 | 12.3 | 6.31 |
| electrons | 300 | 0.356 | 1.12 | 4.36 | 0.764 | 1.04 |
| electrons | 600 | 0.416 | 1.40 | 8.59 | 0.928 | 1.16 |
| electrons | 900 | 0.530 | 1.93 | 14.6 | 1.21 | 1.27 |

### The undoped crystal

A band holds carriers as N = 2(m kT/2πħ²)^(3/2) levels at its edge would, with m the density-of-states mass above. Heat then excites nᵢ = √(N_c N_v) exp(−E_g/2kT) of each kind. The gap is 1.645 + 1.434 = 3.079 eV, with the correction from the dielectric-dependent hybrid of r²SCAN, and is kept at its value for atoms at rest. Hybrids differ in how much exact exchange they mix in, and so in the gap. In the calculation of this polymorph's optics, HSE06 widens it by 2.454 − 1.632 = 0.822 eV. That would multiply nᵢ at 300 K by exp((1.434 − 0.822) eV/2kT), which is about 1.4×10⁵, and shows how uncertain nᵢ is.

| T (K) | N_c (per cm³) | N_v (per cm³) | E_g/2kT | nᵢ (per cm³) | Fermi level above the valence top (eV) |
| --- | --- | --- | --- | --- | --- |
| 300 | 2.65×10¹⁹ | 4.51×10²⁰ | 59.55 | 1.51×10⁻⁶ | 1.576 |
| 600 | 8.81×10¹⁹ | 1.21×10²¹ | 29.77 | 3.83×10⁷ | 1.607 |
| 900 | 1.86×10²⁰ | 2.07×10²¹ | 19.85 | 1.49×10¹² | 1.633 |

### The Hall effect

With one kind of carrier alone, a Hall measurement gives n/r in place of the carriers' density n. With one time between collisions, the factor r is 1 for a single parabolic band, and departs from it where bands are warped or where light and heavy carriers conduct together. The sums were taken on a mesh of 75×63×45. For each carrier, S is the sum of v²(−∂f/∂E) along an axis, in 1/mₑ, and A is that of the slopes times the band's curvature in the plane of two axes, in 1/mₑ². For a field along axis 3, r₃ = A₁₂/(S₁S₂), and likewise for the others. None is given where the carriers would have to move along an axis with a mass over 3, since they would hop. A time that changes with energy would raise r. The fit and these sums took 14 s on 16 CPUs (AMD EPYC).

For electrons, axes 1, 2 and 3 lie along (−0.98, −0.01, 0.18), [0 0 −1] and (−0.02, 1.00, −0.05).

| T (K) | Per cm³ | S₁ | S₂ | S₃ | A₂₃ | A₁₃ | A₁₂ | r₃ |
| --- | --- | --- | --- | --- | --- | --- | --- | --- |
| 300 | 10¹⁷ | 2.809 | 0.8899 | 0.2296 | 0.2142 | 0.6653 | 2.512 | 1.01 |
| 300 | 10¹⁹ | 2.790 | 0.8811 | 0.2177 | 0.2015 | 0.6276 | 2.471 | 1.01 |
| 300 | 10²⁰ | 2.650 | 0.8165 | 0.1379 | 0.1196 | 0.3809 | 2.173 | 1.00 |
| 600 | 10¹⁷ | 2.402 | 0.7141 | 0.1165 | 0.1000 | 0.3180 | 1.813 | 1.06 |
| 600 | 10¹⁹ | 2.389 | 0.7081 | 0.1128 | 0.09626 | 0.3065 | 1.790 | 1.06 |
| 600 | 10²⁰ | 2.267 | 0.6562 | 0.08522 | 0.06882 | 0.2224 | 1.590 | 1.07 |
| 900 | 10¹⁷ | 1.886 | 0.5192 | 0.06867 | 0.05189 | 0.1695 | 1.194 | 1.22 |
| 900 | 10¹⁹ | 1.874 | 0.5148 | 0.06729 | 0.05051 | 0.1653 | 1.179 | 1.22 |
| 900 | 10²⁰ | 1.774 | 0.4760 | 0.05657 | 0.03977 | 0.1322 | 1.052 | 1.25 |

### Limits

A mass's error bar is its largest change when a tenth of the k-points is left out of the fit. That covers the sampling alone, and not the functional or the model. Along (−0.02, 1.00, −0.05) the electrons' mass is over 3, so their motion that way would be by hopping, and band transport's values along it aren't to be believed. Spin–orbit coupling is left out of S5, though heavy elements make up much of a band edge in the run that relaxed the cell, so that side's mass is uncertain. No Boltzmann mobility is given for holes. The holes' conductivity mass is over 3 electron masses, so they would go only about an atomic spacing between collisions, and band transport doesn't describe them. No Boltzmann mobility is given for electrons. It would need the static permittivity and the elastic constants of this cell from DFT. Whether the crystal can be doped is a question for its defects.

## Thermoelectric transport in PtPb3Cl10 (S5)

The bands are VASP's, in r²SCAN, with a Hubbard U where the polymorph has one.

The values are those of state S5, which stands for the polymorph. The bands, and any rates of scattering, are those of the calculation of the carriers.

### From the bands alone

The Seebeck coefficient S is the mean entropy that a carrier takes with it, over its charge. It depends on how the time between collisions changes with energy, and not on its size, so with few carriers, all of one kind, the bands nearly settle it. Rigid bands are filled to each doping. Two simple models show how much it hangs on the scattering: one time for all carriers, and a rate in proportion to the density of states, as sound waves give. σ/τ is the conductivity for each second of that one time. A mean S is tr(σS)/tr σ, in which each direction counts by its conductivity, so off-diagonal terms can put it outside the three entries shown. The second model's rate can turn the sign of S, which is that model's doing and no prediction. Where heat excites about as many carriers as the doping gives, electrons and holes cancel in S, which then hangs on the gap and on the ratio of their times.

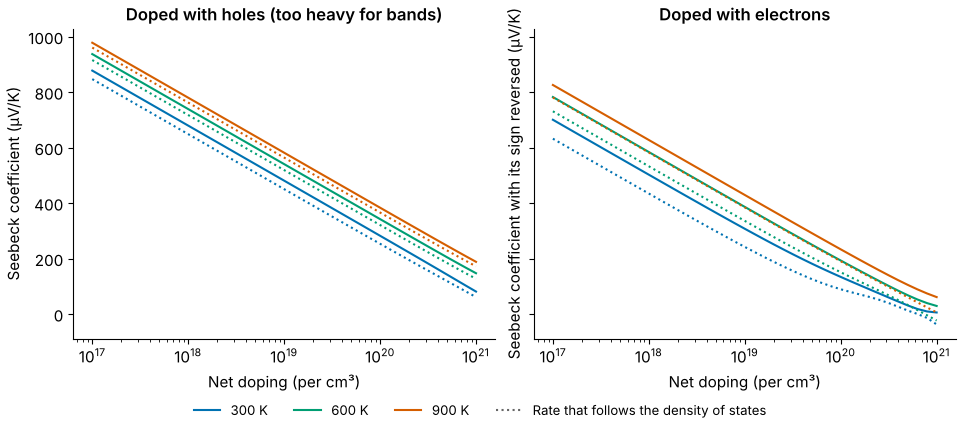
The Seebeck coefficient of PtPb3Cl10 (S5) from its bands alone, for grains side by side. Solid lines give every carrier the same time between collisions, and dotted ones a rate of scattering in proportion to the density of states. Where the carriers are too heavy for bands, the values are only formal.

With holes, which are too heavy for band transport, so that these are formal values, BoltzTraP2's sums give the following, with S in μV/K:

| T (K) | Net doping per cm³ | Fermi level into the band (eV) | S xx | S yy | S zz | Mean S | Mean S in the second model | σ/τ (S/(m s)) |
| --- | --- | --- | --- | --- | --- | --- | --- | --- |
| 300 | 10¹⁷ | −0.218 | +858 | +888 | +884 | +878 | +847 | 5.74×10¹⁴ |
| 300 | 3×10¹⁷ | −0.189 | +764 | +793 | +789 | +783 | +752 | 1.72×10¹⁵ |
| 300 | 10¹⁸ | −0.158 | +660 | +689 | +685 | +679 | +649 | 5.74×10¹⁵ |
| 300 | 3×10¹⁸ | −0.130 | +565 | +595 | +591 | +585 | +554 | 1.72×10¹⁶ |
| 300 | 10¹⁹ | −0.098 | +462 | +491 | +487 | +481 | +450 | 5.72×10¹⁶ |
| 300 | 3×10¹⁹ | −0.069 | +367 | +396 | +392 | +386 | +356 | 1.71×10¹⁷ |
| 300 | 10²⁰ | −0.037 | +264 | +291 | +288 | +282 | +253 | 5.55×10¹⁷ |
| 300 | 3×10²⁰ | −0.004 | +172 | +193 | +193 | +187 | +161 | 1.56×10¹⁸ |
| 300 | 10²¹ | +0.041 | +83 | +78 | +88 | +81 | +61 | 3.98×10¹⁸ |
| 600 | 10¹⁷ | −0.486 | +946 | +929 | +944 | +937 | +916 | 3.27×10¹⁴ |
| 600 | 3×10¹⁷ | −0.429 | +851 | +835 | +849 | +843 | +821 | 9.80×10¹⁴ |
| 600 | 10¹⁸ | −0.367 | +748 | +731 | +745 | +739 | +717 | 3.27×10¹⁵ |
| 600 | 3×10¹⁸ | −0.310 | +653 | +636 | +651 | +644 | +623 | 9.79×10¹⁵ |
| 600 | 10¹⁹ | −0.248 | +549 | +533 | +547 | +541 | +519 | 3.26×10¹⁶ |
| 600 | 3×10¹⁹ | −0.190 | +455 | +438 | +452 | +446 | +425 | 9.73×10¹⁶ |
| 600 | 10²⁰ | −0.127 | +352 | +334 | +349 | +342 | +321 | 3.19×10¹⁷ |
| 600 | 3×10²⁰ | −0.067 | +260 | +238 | +254 | +248 | +227 | 9.13×10¹⁷ |
| 600 | 10²¹ | +0.007 | +166 | +132 | +154 | +147 | +127 | 2.58×10¹⁸ |
| 900 | 10¹⁷ | −0.771 | +996 | +963 | +983 | +978 | +961 | 2.28×10¹⁴ |
| 900 | 3×10¹⁷ | −0.685 | +902 | +869 | +888 | +884 | +866 | 6.85×10¹⁴ |
| 900 | 10¹⁸ | −0.592 | +798 | +765 | +784 | +780 | +762 | 2.28×10¹⁵ |
| 900 | 3×10¹⁸ | −0.507 | +704 | +671 | +690 | +685 | +668 | 6.84×10¹⁵ |
| 900 | 10¹⁹ | −0.413 | +600 | +567 | +586 | +582 | +564 | 2.28×10¹⁶ |
| 900 | 3×10¹⁹ | −0.328 | +506 | +472 | +491 | +487 | +469 | 6.82×10¹⁶ |
| 900 | 10²⁰ | −0.233 | +402 | +368 | +388 | +384 | +366 | 2.25×10¹⁷ |
| 900 | 3×10²⁰ | −0.145 | +309 | +273 | +294 | +289 | +272 | 6.53×10¹⁷ |
| 900 | 10²¹ | −0.041 | +211 | +170 | +192 | +188 | +172 | 1.96×10¹⁸ |

With four different tenths of the k-points left out of the fit, the mean S at 300 K and 10¹⁹ holes per cm³ is +479.8, +480.4, +480.7 and +480.8.

With electrons, BoltzTraP2's sums give the following, with S in μV/K:

| T (K) | Net doping per cm³ | Fermi level into the band (eV) | S xx | S yy | S zz | Mean S | Mean S in the second model | σ/τ (S/(m s)) |
| --- | --- | --- | --- | --- | --- | --- | --- | --- |
| 300 | 10¹⁷ | −0.144 | −705 | −649 | −700 | −700 | −632 | 3.69×10¹⁵ |
| 300 | 3×10¹⁷ | −0.116 | −610 | −555 | −606 | −606 | −538 | 1.11×10¹⁶ |
| 300 | 10¹⁸ | −0.084 | −507 | −451 | −502 | −502 | −434 | 3.69×10¹⁶ |
| 300 | 3×10¹⁸ | −0.055 | −413 | −357 | −408 | −409 | −341 | 1.10×10¹⁷ |
| 300 | 10¹⁹ | −0.022 | −312 | −254 | −307 | −307 | −242 | 3.65×10¹⁷ |
| 300 | 3×10¹⁹ | +0.012 | −224 | −163 | −219 | −220 | −159 | 1.08×10¹⁸ |
| 300 | 10²⁰ | +0.060 | −138 | −69 | −133 | −134 | −89 | 3.39×10¹⁸ |
| 300 | 3×10²⁰ | +0.131 | −68 | 0 | −55 | −63 | −43 | 8.88×10¹⁸ |
| 300 | 10²¹ | +0.279 | −10 | −64 | +15 | −6 | +37 | 1.49×10¹⁹ |
| 600 | 10¹⁷ | −0.351 | −789 | −719 | −773 | −782 | −731 | 3.04×10¹⁵ |
| 600 | 3×10¹⁷ | −0.294 | −695 | −625 | −679 | −688 | −636 | 9.11×10¹⁵ |
| 600 | 10¹⁸ | −0.231 | −591 | −521 | −575 | −584 | −533 | 3.03×10¹⁶ |
| 600 | 3×10¹⁸ | −0.174 | −497 | −427 | −480 | −490 | −438 | 9.09×10¹⁶ |
| 600 | 10¹⁹ | −0.111 | −393 | −323 | −377 | −386 | −336 | 3.01×10¹⁷ |
| 600 | 3×10¹⁹ | −0.050 | −300 | −230 | −283 | −293 | −245 | 8.91×10¹⁷ |
| 600 | 10²⁰ | +0.023 | −200 | −130 | −181 | −193 | −151 | 2.83×10¹⁸ |
| 600 | 3×10²⁰ | +0.111 | −114 | −54 | −87 | −106 | −71 | 7.31×10¹⁸ |
| 600 | 10²¹ | +0.251 | −37 | −92 | +7 | −29 | +23 | 1.37×10¹⁹ |
| 900 | 10¹⁷ | −0.584 | −834 | −780 | −809 | −826 | −781 | 2.32×10¹⁵ |
| 900 | 3×10¹⁷ | −0.499 | −739 | −685 | −714 | −731 | −686 | 6.97×10¹⁵ |
| 900 | 10¹⁸ | −0.405 | −636 | −582 | −610 | −628 | −582 | 2.32×10¹⁶ |
| 900 | 3×10¹⁸ | −0.320 | −541 | −487 | −516 | −533 | −488 | 6.96×10¹⁶ |
| 900 | 10¹⁹ | −0.225 | −438 | −384 | −412 | −429 | −384 | 2.31×10¹⁷ |
| 900 | 3×10¹⁹ | −0.138 | −343 | −291 | −317 | −335 | −291 | 6.83×10¹⁷ |
| 900 | 10²⁰ | −0.036 | −242 | −193 | −214 | −233 | −190 | 2.17×10¹⁸ |
| 900 | 3×10²⁰ | +0.070 | −152 | −119 | −119 | −144 | −102 | 5.65×10¹⁸ |
| 900 | 10²¹ | +0.219 | −69 | −98 | −25 | −61 | −6 | 1.19×10¹⁹ |

With four different tenths of the k-points left out of the fit, the mean S at 300 K and 10¹⁹ electrons per cm³ is −307.1, −307.7, −307.5 and −307.2.

### Limits

The error bar on a Seebeck coefficient from the bands alone is its largest change when a tenth of the k-points is left out of the fit. That covers the sampling alone, and not the functional or the model. Along (−0.02, 1.00, −0.05) the electrons' mass is over 3, so their motion that way would be by hopping, and band transport's values along it aren't to be believed. Spin–orbit coupling is left out of S5, though heavy elements make up much of a band edge in the run that relaxed the cell, so that side's mass is uncertain. No power factor is given for holes. The holes' conductivity mass is over 3 electron masses, so they would go only about an atomic spacing between collisions, and band transport doesn't describe them. No power factor is given for electrons. It would need the static permittivity and the elastic constants of this cell from DFT. The holes are so heavy that they may hop, and the Seebeck coefficient of a band then doesn't apply. The bands are taken as rigid, and as they are at 0 K. Whether the crystal can be doped so far, or survives these temperatures, isn't decided here.
